# Simulated properties of Np5Ge4F28, polymorph F2

The nominal charges in Np5Ge4F28 are Np +4, Ge +2 and F -1. A structure search gave the polymorphs and their orderings their names. PET-MAD and PET-OMat are open learned potentials, and are named wherever they're used. Our DFT code, like VASP, is a plane-wave DFT code. r²SCAN+EpsX is a hybrid whose share of exact exchange is set by the crystal's calculated ε∞. These logs supplement a report on the compound, whose other calculations supply the inputs that aren't derived here.

F2-1, one ordering of polymorph F2, as partly relaxed in r²SCAN+rVV10 with no U, in fractional coordinates:
P1; a 8.081, b 8.316, c 8.654, α 81.9, β 87.1, γ 85.0
Np 0.910 0.728 0.039
Np 0.276 0.098 0.952
Np 0.766 0.220 0.068
Np 0.044 0.170 0.503
Np 0.002 0.631 0.548
Ge 0.483 0.669 0.807
Ge 0.530 0.852 0.332
Ge 0.548 0.287 0.644
Ge 0.359 0.460 0.207
F 0.689 0.717 0.868
F 0.142 0.584 0.064
F 0.007 0.702 0.793
F 0.636 0.735 0.177
F 0.019 0.232 0.956
F 0.473 0.513 0.002
F 0.779 0.170 0.570
F 0.297 0.163 0.443
F 0.948 0.168 0.262
F 0.150 0.057 0.735
F 0.499 0.080 0.731
F 0.575 0.317 0.240
F 0.996 0.373 0.664
F 0.051 0.428 0.381
F 0.329 0.325 0.802
F 0.822 0.475 0.079
F 0.089 0.917 0.052
F 0.029 0.904 0.504
F 0.937 0.727 0.292
F 0.361 0.942 0.195
F 0.799 0.985 0.960
F 0.379 0.832 0.915
F 0.743 0.642 0.564
F 0.259 0.611 0.531
F 0.685 0.322 0.818
F 0.269 0.283 0.134
F 0.525 0.139 0.014
F 0.686 0.008 0.263
Np has 7 to 9 F at 2.07–2.58 Å; Ge has 3 or 4 F at 1.85–2.21 Å (uncounted ones from 2.28).
By those neighbours, the Np polyhedra share corners and edges with one another and form a three-dimensional network; the Ge polyhedra share corners with one another and form isolated groups. All the bonds between cations and anions together form a three-dimensional network.

A calculation below may use another cell or other axes, or relax the structure again.

## Magnetism of Np5Ge4F28, polymorph F2

These runs look for the magnetic ground state. They fix a Hubbard U, try several fillings of the open shells, and go on to compare spin orders where there are any to compare.

Starting structure, polymorph F2 (state F2-1), from a relaxation in r²SCAN+rVV10 that didn't meet its tolerances
atoms  volume (Å³ an atom)
37     15.491

Our DFT code, linear response in r²SCAN+U, polymorph F2, in a first state, with U in = Np 4.0 eV, cell repeated 1×1×1
Crystal: 37 atoms, lattice volume = 573.166 Å³
Np (atom 32 and its equivalents): n₀ = 3.4634, χ₀ = -0.1190 eV⁻¹, χ = -0.0869 eV⁻¹, U = 3.096 eV
Np (atom 33 and its equivalents): n₀ = 3.4518, χ₀ = -0.1172 eV⁻¹, χ = -0.0861 eV⁻¹, U = 3.079 eV
Np (atom 34 and its equivalents): n₀ = 3.4613, χ₀ = -0.1175 eV⁻¹, χ = -0.0864 eV⁻¹, U = 3.058 eV
Np (atom 35 and its equivalents): n₀ = 3.5144, χ₀ = -0.1272 eV⁻¹, χ = -0.0905 eV⁻¹, U = 3.193 eV
Np (atom 36 and its equivalents): n₀ = 3.5516, χ₀ = -0.1323 eV⁻¹, χ = -0.0917 eV⁻¹, U = 3.345 eV

Our DFT code, linear response in r²SCAN+U, polymorph F2, in the lowest state of the search below, with U in = Np 3.15 eV, cell repeated 1×1×1
Crystal: 37 atoms, lattice volume = 573.166 Å³
Np (atom 32 and its equivalents): n₀ = 3.4967, χ₀ = -0.1318 eV⁻¹, χ = -0.0927 eV⁻¹, U = 3.201 eV
Np (atom 33 and its equivalents): n₀ = 3.4851, χ₀ = -0.1302 eV⁻¹, χ = -0.0920 eV⁻¹, U = 3.191 eV
Np (atom 34 and its equivalents): n₀ = 3.4946, χ₀ = -0.1303 eV⁻¹, χ = -0.0922 eV⁻¹, U = 3.166 eV
Np (atom 35 and its equivalents): n₀ = 3.5479, χ₀ = -0.1391 eV⁻¹, χ = -0.0956 eV⁻¹, U = 3.275 eV
Np (atom 36 and its equivalents): n₀ = 3.5842, χ₀ = -0.1432 eV⁻¹, χ = -0.0962 eV⁻¹, U = 3.411 eV

U by element, polymorph F2. The U used comes from the state before the last search, as the mean over that element's sites, and the last column is how far it moves when recalculated in that search's lowest state
element  U used (eV)  from             change (eV)
Np       3.15         linear response  0.1

Occupation-matrix control in r²SCAN+U, polymorph F2, Np with 3 electrons: 63 of 63 starts converged, and the lowest 63 end within 1 meV an ion of each other
above lowest (eV an ion)  gap (eV)  moments (μB)
0.0000                    2.58      Np |m| 2.50 to 2.61

The routes to the ground state at that U, polymorph F2. Each is named for its start, which the run is free to leave. The fillings tried have the nominal charge's count of electrons, or one within an electron of it. Where none of them beat the state that the search began with, an element's lowest filling is that state's
route                          E (eV)         gap (eV)  moments (μB)
lowest of all                  -112783.84085  2.583     Np +2.55,+2.59,+2.61,+2.51,+2.50
each element's lowest filling  -112783.84085  2.583     Np +2.55,+2.59,+2.61,+2.51,+2.50
Our code's search              -112783.84085  2.584     Np +2.55,+2.59,+2.61,+2.51,+2.50
U-ramping                      not converged            none

The state that goes on, after relaxation of the cell and atoms in r²SCAN+U+D4, polymorph F2
state      atoms  volume (Å³ an atom)  space group  E (eV)         gap (eV)  moments (μB)
filling 1  37     15.848               P1           -112786.28285  2.505     Np +2.54,+2.60,+2.62,+2.52,+2.51

The primitive cell to which the supercells and wavevectors below refer, and its spins, polymorph F2
a =   0.4761  -8.1311  -0.4292  (Å; length 8.156)
b =  -8.3739   0.1587   0.0630  (Å; length 8.376)
c =   1.1106   0.1047  -8.6232  (Å; length 8.695)
element  fractional position   moment (μB)
Np       0.0909 0.7275 0.9603  +2.54
Np       0.7210 0.0926 0.0481  +2.60
Np       0.2307 0.2181 0.9336  +2.62
Np       0.9590 0.1719 0.4944  +2.52
Np       0.9961 0.6307 0.4525  +2.51

Heisenberg fit, E = −Σ J s·s′ over pairs of unit spins within 7.0 Å, polymorph F2: 32 orders, rms energy 0.953 meV, rms miss of an order that is left out 0.953 meV
pair   distance (Å)  pairs a cell  J (meV)         error (meV)
Np–Np  3.90–3.90     1             not determined
Np–Np  4.21–4.31     2             not determined
Np–Np  4.37–4.46     4             not determined
Np–Np  4.47–4.53     4             not determined
Np–Np  5.21–5.31     2             not determined
Np–Np  5.65–5.71     3             not determined
Np–Np  5.80–5.81     2             not determined
Np–Np  6.03–6.04     2             not determined
Np–Np  6.18–6.25     3             not determined
Np–Np  6.45–6.45     1             not determined
Np–Np  6.91–7.00     2             not determined

Our DFT code, HSE06, polymorph F2, the lowest order, run in supercell 100/010/001
Crystal: 37 atoms, lattice volume = 586.374 Å³
Magnetization: 9.0000 μB (168.0000 up, 159.0000 down)
Absolute magnetization: 15.4679 μB (∫|ρ↑−ρ↓|, with the PAW one-centre terms)
E sigma→0 (E₀):  -112668.379024 eV

Our DFT code, HSE06, polymorph F2, a rival (ududu in 100/010/001), run in supercell 100/010/001
Crystal: 37 atoms, lattice volume = 586.374 Å³
Magnetization: 3.0000 μB (165.0000 up, 162.0000 down)
Absolute magnetization: 15.4701 μB (∫|ρ↑−ρ↓|, with the PAW one-centre terms)
E sigma→0 (E₀):  -112668.378641 eV

That rival above the lowest order, polymorph F2. It is the closest among the orders that fit one supercell with the lowest, kept their moments before the hybrid and differ from it in the fitted pairs' alignments. The hybrid's difference is rounded to a hundredth of a meV
functional  meV a primitive cell
r²SCAN+U    0.234
HSE06       0.380

No Monte Carlo for polymorph F2, as the fit doesn't determine the couplings: it misses an order that is left out by over two fifths of the rms energy
range of the orders' energies, a spin, over k_B (K): 9.24

The lowest order after its own relaxation in r²SCAN+U+D4, polymorph F2
state         atoms  volume (Å³ an atom)  space group  E (eV)         gap (eV)  moments (μB)
lowest order  37     15.848               P1           -112786.28459  2.553     Np +2.54,+2.60,-2.62,+2.52,+2.51



Our DFT code, the run with spin–orbit coupling, polymorph F2. Fully relativistic potentials give this energy a zero of its own.
r²SCAN+U gives a shell that isn't half full too little orbital moment, in an f shell by several times, so its orbital and total moments here are unreliable
Magnetization: |M| = 8.5982 μB,  M = (+8.5982, -0.0082, +0.0073) μB
E sigma→0 (E₀):  -112629.242638 eV
--- Hubbard shell moments (per corrected site; Tr N in electrons; μ in μ_B) ---
  shell 0 (Np): Tr N=3.4786  μ_S=(+2.8160, -0.0007, -0.0015)  μ_L=(-1.4440, -0.0166, +0.0012)  μ=(+1.3720, -0.0173, -0.0002)
  shell 1 (Np): Tr N=3.4612  μ_S=(+2.8151, -0.0053, +0.0026)  μ_L=(-1.5213, +0.0718, -0.0314)  μ=(+1.2939, +0.0665, -0.0288)
  shell 2 (Np): Tr N=3.4713  μ_S=(-2.8144, +0.0047, +0.0042)  μ_L=(+1.4150, -0.0706, -0.0619)  μ=(-1.3994, -0.0659, -0.0577)
  shell 3 (Np): Tr N=3.5211  μ_S=(+2.8180, -0.0048, +0.0057)  μ_L=(-1.3584, +0.0336, -0.0721)  μ=(+1.4596, +0.0288, -0.0663)
  shell 4 (Np): Tr N=3.5574  μ_S=(+2.8306, -0.0022, -0.0033)  μ_L=(-1.4140, +0.0215, +0.0527)  μ=(+1.4166, +0.0193, +0.0494)

Our DFT code, high-frequency dielectric tensor by linear response in HSE06, polymorph F2, and the hybrid's share of exact exchange
  2.611   -0.013    0.007
 -0.013    2.699    0.013
  0.007    0.013    2.559
3 / trace = 3 / 7.869 = 0.381

On the structure relaxed in r2SCAN+EpsX+D4, polymorph F2 (37 atoms, P1, 15.572 Å³ an atom). The gaps are between the points of a coarse k-mesh, and so are upper limits
method and order                E (eV)         gap (eV)  net moment (μB)  moments (μB)
r2SCAN+EpsX+D4, lowest order    -112728.02182  5.835     9.0              Np +2.53,+2.61,-2.62,+2.52,+2.50
r2SCAN+EpsX+D4, parallel spins  -112728.01887  5.763     15.0             Np +2.53,+2.61,+2.62,+2.52,+2.50
HSE06+D4, lowest order          -112673.97107  3.206     9.0              Np +2.51,+2.58,-2.60,+2.50,+2.48

### Limits

An order is the lowest only among the collinear ones that were tried, and on the one state of the open shells that they started from. Any temperature is for classical spins with fitted couplings. For an open f shell that isn't half filled, those leave out the shell's large anisotropy, and the temperature is no prediction.

## Charges and bonding of Np5Ge4F28 in polymorph F2

Values are for ordering F2-1 (P1) alone. It stands for 100% of this polymorph's weight at 300 K, which includes any orderings that have no DFT of their own.

Bader's analysis divides space at the surfaces across which the electron density has no gradient, so that each nucleus has a basin. The basins were found in the density of all electrons, rebuilt from the projector-augmented waves, with the weights of Yu and Trinkle in critic2. The smooth valence density was then added up in them, since a grid can't resolve the cusps at the nuclei.

The cell has 37 atoms, and these vectors in Å, which fix the axes x, y and z and all fractional coordinates: a₁ = (8.3136, -0.1941, -0.0900); a₂ = (-0.5099, 8.0532, 0.4298); a₃ = (-1.1302, -0.0972, 8.5793). The density is that of r²SCAN+rVV10 in VASP at 600 eV, on a 2×2×2 mesh of k-points, and is tabulated on a grid of 120×120×128 points. A Hubbard U − J of 5.3 eV on the f shell of Np is added, as calculated in VASP for this composition, chosen within the range tried to match HSE06's gap, and the structure is kept as it was relaxed, without a U and with the relaxation's own spins. The spins are in the lowest collinear order that was found for a cell of 37 atoms, with opposed sublattices.

```
       N       E                     dE             d eps       ncg     rms          rms(c)
DAV:   1     0.743490010086E+04    0.74349E+04   -0.13819E+05  9275   0.356E+03
DAV:   2     0.197513134616E+04   -0.54598E+04   -0.49259E+04  7520   0.138E+03
DAV:   3    -0.124831780445E+03   -0.21000E+04   -0.18143E+04  9784   0.517E+02
DAV:   4    -0.689115014674E+03   -0.56428E+03   -0.52146E+03 10488   0.278E+02
DAV:   5    -0.745511826924E+03   -0.56397E+02   -0.55619E+02 11536   0.110E+02
DAV:   6    -0.749272319294E+03   -0.37605E+01   -0.37259E+01 12792   0.274E+01    0.399E+01
DAV:   7    -0.646596767718E+03    0.10268E+03   -0.24243E+01  9320   0.334E+01    0.383E+01
DAV:   8    -0.649998426523E+03   -0.34017E+01   -0.26843E+00 11520   0.721E+00    0.352E+01
DAV:   9    -0.654117954310E+03   -0.41195E+01   -0.72703E+01 12624   0.533E+01    0.185E+01
DAV:  10    -0.657814993222E+03   -0.36970E+01   -0.88051E+00  9728   0.162E+01    0.170E+01
DAV:  11    -0.660352220318E+03   -0.25372E+01   -0.16255E+00 12136   0.123E+01    0.133E+01
DAV:  12    -0.662775135172E+03   -0.24229E+01   -0.37535E+00 12424   0.210E+01    0.628E+00
DAV:  13    -0.662743574289E+03    0.31561E-01   -0.98362E-01 10104   0.893E+00    0.548E+00
DAV:  14    -0.662958868179E+03   -0.21529E+00   -0.59433E-01 13360   0.885E+00    0.312E+00
DAV:  15    -0.663036123324E+03   -0.77255E-01   -0.21883E-01 11296   0.415E+00    0.201E+00
DAV:  16    -0.663088333977E+03   -0.52211E-01   -0.11335E-01 10816   0.173E+00    0.184E+00
DAV:  17    -0.663178104810E+03   -0.89771E-01   -0.28784E-02 13456   0.133E+00    0.144E+00
DAV:  18    -0.663253160296E+03   -0.75055E-01   -0.31941E-02 12552   0.249E+00    0.115E+00
DAV:  19    -0.663381444713E+03   -0.12828E+00   -0.41495E-02 13576   0.208E+00    0.948E-01
DAV:  20    -0.663457629972E+03   -0.76185E-01   -0.31029E-02 11800   0.133E+00    0.902E-01
DAV:  21    -0.663472147259E+03   -0.14517E-01   -0.16372E-02  8864   0.504E-01    0.898E-01
DAV:  22    -0.663473799430E+03   -0.16522E-02   -0.20362E-03 11464   0.162E-01    0.886E-01
DAV:  23    -0.663495319749E+03   -0.21520E-01   -0.50337E-04 11776   0.295E-01    0.897E-01
DAV:  24    -0.663758362227E+03   -0.26304E+00   -0.70656E-02 12776   0.330E+00    0.737E-01
DAV:  25    -0.663758783415E+03   -0.42119E-03   -0.33629E-02  7968   0.669E-01    0.723E-01
DAV:  26    -0.663762880385E+03   -0.40970E-02   -0.22491E-03 10896   0.228E-01    0.728E-01
DAV:  27    -0.663763334197E+03   -0.45381E-03   -0.29305E-04 10880   0.685E-02    0.727E-01
DAV:  28    -0.663796937584E+03   -0.33603E-01   -0.14023E-03 12448   0.493E-01    0.686E-01
DAV:  29    -0.663892622758E+03   -0.95685E-01   -0.11812E-02 12976   0.136E+00    0.665E-01
DAV:  30    -0.664043166079E+03   -0.15054E+00   -0.38553E-02 12728   0.211E+00    0.624E-01
DAV:  31    -0.664099739089E+03   -0.56573E-01   -0.35499E-02 12384   0.923E-01    0.635E-01
DAV:  32    -0.664110339945E+03   -0.10601E-01   -0.79583E-03  9360   0.304E-01    0.641E-01
DAV:  33    -0.664122831883E+03   -0.12492E-01   -0.59577E-04 11368   0.184E-01    0.633E-01
DAV:  34    -0.664242049267E+03   -0.11922E+00   -0.31405E-02 12464   0.197E+00    0.605E-01
DAV:  35    -0.664289656761E+03   -0.47607E-01   -0.24882E-02 12640   0.973E-01    0.613E-01
DAV:  36    -0.664289256549E+03    0.40021E-03   -0.86715E-03  9760   0.475E-01    0.581E-01
DAV:  37    -0.664325530105E+03   -0.36274E-01   -0.49471E-03 12608   0.846E-01    0.523E-01
DAV:  38    -0.664396339837E+03   -0.70810E-01   -0.36241E-02 13120   0.223E+00    0.546E-01
DAV:  39    -0.664433089733E+03   -0.36750E-01   -0.27634E-02 12712   0.111E+00    0.549E-01
DAV:  40    -0.664436011211E+03   -0.29215E-02   -0.97379E-03  9920   0.691E-01    0.447E-01
DAV:  41    -0.664474079620E+03   -0.38068E-01   -0.17731E-02 12240   0.156E+00    0.385E-01
DAV:  42    -0.664481964367E+03   -0.78847E-02   -0.10922E-02 11120   0.414E-01    0.334E-01
DAV:  43    -0.664495996013E+03   -0.14032E-01   -0.42482E-03 12328   0.762E-01    0.299E-01
DAV:  44    -0.664502874052E+03   -0.68780E-02   -0.57407E-03 12520   0.531E-01    0.292E-01
DAV:  45    -0.664506083811E+03   -0.32098E-02   -0.29557E-03 10880   0.234E-01    0.257E-01
DAV:  46    -0.664514138446E+03   -0.80546E-02   -0.20377E-03 11536   0.436E-01    0.199E-01
DAV:  47    -0.664518777953E+03   -0.46395E-02   -0.27072E-03 12168   0.403E-01    0.183E-01
DAV:  48    -0.664525120220E+03   -0.63423E-02   -0.29336E-03 12328   0.495E-01    0.154E-01
DAV:  49    -0.664525329055E+03   -0.20883E-03   -0.20820E-03 11064   0.378E-01    0.133E-01
DAV:  50    -0.664528541419E+03   -0.32124E-02   -0.16568E-03 12296   0.283E-01    0.123E-01
DAV:  51    -0.664529333201E+03   -0.79178E-03   -0.84081E-04  8600   0.103E-01    0.119E-01
DAV:  52    -0.664530109509E+03   -0.77631E-03   -0.82663E-05  8504   0.771E-02    0.116E-01
DAV:  53    -0.664528669703E+03    0.14398E-02   -0.14428E-04  8472   0.156E-01    0.122E-01
DAV:  54    -0.664532675244E+03   -0.40055E-02   -0.70301E-04 11144   0.363E-01    0.103E-01
DAV:  55    -0.664534157695E+03   -0.14825E-02   -0.48806E-04 11920   0.165E-01    0.100E-01
DAV:  56    -0.664535105768E+03   -0.94807E-03   -0.24906E-04 10504   0.157E-01    0.995E-02
DAV:  57    -0.664538313281E+03   -0.32075E-02   -0.78529E-04 11456   0.322E-01    0.935E-02
DAV:  58    -0.664539889264E+03   -0.15760E-02   -0.70566E-04 11664   0.197E-01    0.987E-02
DAV:  59    -0.664540355188E+03   -0.46592E-03   -0.33779E-04  8232   0.914E-02    0.102E-01
DAV:  60    -0.664540815800E+03   -0.46061E-03   -0.77722E-05  6368   0.505E-02    0.101E-01
DAV:  61    -0.664540893263E+03   -0.77463E-04   -0.47856E-05  5736   0.264E-02    0.102E-01
DAV:  62    -0.664541323372E+03   -0.43011E-03   -0.64290E-06  4552   0.575E-02    0.978E-02
DAV:  63    -0.664539351145E+03    0.19722E-02   -0.17899E-04  8984   0.192E-01    0.105E-01
DAV:  64    -0.664540769522E+03   -0.14184E-02   -0.96968E-05  7760   0.139E-01    0.987E-02
DAV:  65    -0.664541969343E+03   -0.11998E-02   -0.71802E-05  6912   0.100E-01    0.952E-02
DAV:  66    -0.664544852167E+03   -0.28828E-02   -0.49424E-04  9912   0.260E-01    0.909E-02
DAV:  67    -0.664548652382E+03   -0.38002E-02   -0.12866E-03 11216   0.348E-01    0.871E-02
DAV:  68    -0.664549334123E+03   -0.68174E-03   -0.68825E-04  9096   0.101E-01    0.924E-02
DAV:  69    -0.664548892595E+03    0.44153E-03   -0.86594E-05  6280   0.646E-02    0.948E-02
DAV:  70    -0.664549309409E+03   -0.41681E-03   -0.97233E-06  5000   0.524E-02    0.935E-02
DAV:  71    -0.664554070680E+03   -0.47613E-02   -0.16725E-03 11184   0.488E-01    0.892E-02
DAV:  72    -0.664551839986E+03    0.22307E-02   -0.48384E-04 10248   0.267E-01    0.932E-02
DAV:  73    -0.664552722051E+03   -0.88207E-03   -0.10200E-04  8264   0.120E-01    0.934E-02
DAV:  74    -0.664552430417E+03    0.29163E-03   -0.50890E-05  5992   0.476E-02    0.958E-02
DAV:  75    -0.664553663054E+03   -0.12326E-02   -0.78068E-05  7688   0.130E-01    0.931E-02
DAV:  76    -0.664558807679E+03   -0.51446E-02   -0.18601E-03 11192   0.512E-01    0.102E-01
DAV:  77    -0.664564697061E+03   -0.58894E-02   -0.34234E-03 11384   0.609E-01    0.114E-01
DAV:  78    -0.664566700225E+03   -0.20032E-02   -0.22834E-03 10680   0.219E-01    0.134E-01
DAV:  79    -0.664566702710E+03   -0.24850E-05   -0.47878E-04  6544   0.722E-02    0.138E-01
DAV:  80    -0.664566844408E+03   -0.14170E-03   -0.14279E-05  5432   0.305E-02    0.138E-01
DAV:  81    -0.664566847581E+03   -0.31729E-05   -0.11094E-05  5312   0.219E-02
   1 F= -.66456685E+03 E0= -.66456685E+03  d E =-.215760E-13  mag=     9.0000
```

This is critic2's table, with the atoms in order of atomic number. Volumes are in bohr³, each of 0.14818 Å³. The last column has the valence electrons in each basin, and the columns cp, ncp and mult, which label the sites, aren't used. Nor are Pop and Lap, the sums of the whole density and its Laplacian, which the cusps spoil.

```
* Integrated atomic properties
# Integrable properties 1 to 4
# Id   cp   ncp   Name  Z   mult     Volume            Pop             Lap          electrons
  1    1    1      F    9   --   9.78647733E+01  9.80651365E+00  2.06020183E-01  7.75937556E+00
  2    2    2      F    9   --   9.98654316E+01  9.86715283E+00  3.16465249E-01  7.73622843E+00
  3    3    3      F    9   --   1.11872341E+02  9.73017809E+00  2.21939194E+00  7.76027512E+00
  4    4    4      F    9   --   9.95068617E+01  9.74562209E+00  7.81816835E-02  7.76671355E+00
  5    5    5      F    9   --   8.98049162E+01  9.73464977E+00  3.68809929E-02  7.73812644E+00
  6    6    6      F    9   --   8.55785781E+01  9.73160102E+00  2.91437908E-01  7.76044665E+00
  7    7    7      F    9   --   1.18814362E+02  9.69572558E+00  4.37795949E-01  7.75007017E+00
  8    8    8      F    9   --   1.12911024E+02  9.64704182E+00 -1.17583491E+00  7.72396598E+00
  9    9    9      F    9   --   9.83248533E+01  9.75086893E+00 -2.83827958E-02  7.75461664E+00
  10   10   10     F    9   --   1.01551327E+02  9.92652130E+00  2.02295251E-01  7.75524040E+00
  11   11   11     F    9   --   1.05842417E+02  9.69645306E+00 -1.38157029E-01  7.74610845E+00
  12   12   12     F    9   --   1.03684730E+02  9.84437655E+00 -5.26432390E-02  7.75692259E+00
  13   13   13     F    9   --   9.59889640E+01  9.73872959E+00  3.50636909E-01  7.75229233E+00
  14   14   14     F    9   --   9.63774256E+01  9.77189674E+00 -4.23053122E-01  7.76622853E+00
  15   15   15     F    9   --   9.84463644E+01  9.70988374E+00 -4.81859325E-01  7.75147577E+00
  16   16   16     F    9   --   9.76709430E+01  9.79343444E+00  1.82206093E-01  7.74509754E+00
  17   17   17     F    9   --   9.11981242E+01  9.75360659E+00 -8.31004761E-02  7.75219992E+00
  18   18   18     F    9   --   1.13390853E+02  9.66355445E+00  1.02090333E+00  7.75606660E+00
  19   19   19     F    9   --   9.78716231E+01  9.69115983E+00  2.93418829E+00  7.75287724E+00
  20   20   20     F    9   --   1.03309481E+02  9.82309107E+00  6.63308690E-01  7.76000838E+00
  21   21   21     F    9   --   9.71145698E+01  9.88924264E+00 -3.18355011E-01  7.74384103E+00
  22   22   22     F    9   --   9.46968882E+01  9.75444412E+00 -6.79280099E-01  7.75362848E+00
  23   23   23     F    9   --   1.22764501E+02  9.87731237E+00  6.73600317E-01  7.73124067E+00
  24   24   24     F    9   --   1.22234050E+02  9.76540465E+00 -8.70328795E-01  7.72664529E+00
  25   25   25     F    9   --   9.31503673E+01  9.71749686E+00 -5.12216697E-02  7.76088699E+00
  26   26   26     F    9   --   8.71323336E+01  9.84677287E+00  1.26992660E+00  7.75037730E+00
  27   27   27     F    9   --   7.51385758E+01  9.78038559E+00 -1.11394934E+00  7.73724485E+00
  28   28   28     F    9   --   9.69330372E+01  9.73824344E+00  7.27191615E-02  7.76140411E+00
  29   29   29     Ge   32  --   1.34398009E+02  3.01924849E+01  3.38345481E-01  1.24389847E+01
  30   30   30     Ge   32  --   1.48494922E+02  2.90185373E+01  1.02934860E-02  1.24565091E+01
  31   31   31     Ge   32  --   1.31448979E+02  2.89767590E+01  1.13298275E-02  1.24559304E+01
  32   32   32     Ge   32  --   1.23366438E+02  2.94338691E+01  4.39759032E-02  1.24318350E+01
  33   33   33     Np   93  --   1.02875673E+02  8.62803932E+01 -2.07475720E+00  1.20194932E+01
  34   34   34     Np   93  --   9.90104401E+01  9.43584933E+01  1.42160223E+00  1.20051771E+01
  35   35   35     Np   93  --   1.01066716E+02  8.57820222E+01 -1.26906442E+00  1.20119407E+01
  36   36   36     Np   93  --   1.08759142E+02  8.29418533E+01 -2.30133374E-01  1.20705544E+01
  37   37   37     Np   93  --   1.09456683E+02  8.80588102E+01 -3.79138466E+00  1.20999678E+01
------------------------------------------------------------------------------------------------
  Sum                            3.86791672E+03  8.28534586E+02  1.35456091E-11  3.26999997E+02
```

critic2 took 8.2 s, reading the grids included, with 16 threads (AMD EPYC).

The basins hold 327.000 of the cell's 327 valence electrons, and fill 573.17 of its 573.17 Å³. An atom's charge is the valence count that the calculation gives it, less the electrons N in its basin. Its radius is that of a sphere of the basin's volume.

The moments are sums of VASP's spin density in soft-edged spheres round the atoms, as large as can be without overlapping (radii Np 0.94 Å). They miss the spin between the spheres, so they can lie below VASP's projected moments.

| Site | Atoms | Fractional position | Valence | N | Charge (e) | Volume (Å³) | Radius (Å) | Moment in a sphere (μB) |
| --- | --- | --- | --- | --- | --- | --- | --- | --- |
| Np1 | 1 | 0.272 0.910 0.039 | 15 | 12.020 | +2.980 | 15.24 | 1.54 | +2.48 |
| Np2 | 1 | 0.902 0.276 0.952 | 15 | 12.005 | +2.995 | 14.67 | 1.52 | +2.48 |
| Np3 | 1 | 0.780 0.766 0.068 | 15 | 12.012 | +2.988 | 14.98 | 1.53 | -2.48 |
| Np4 | 1 | 0.830 0.044 0.503 | 15 | 12.071 | +2.929 | 16.12 | 1.57 | +2.47 |
| Np5 | 1 | 0.369 0.002 0.548 | 15 | 12.100 | +2.900 | 16.22 | 1.57 | +2.48 |
| Ge1 | 1 | 0.331 0.483 0.807 | 14 | 12.439 | +1.561 | 19.92 | 1.68 | 0.00 |
| Ge2 | 1 | 0.148 0.530 0.332 | 14 | 12.457 | +1.543 | 22.00 | 1.74 | 0.00 |
| Ge3 | 1 | 0.713 0.548 0.644 | 14 | 12.456 | +1.544 | 19.48 | 1.67 | 0.00 |
| Ge4 | 1 | 0.540 0.359 0.207 | 14 | 12.432 | +1.568 | 18.28 | 1.63 | 0.00 |
| F1 | 1 | 0.283 0.689 0.868 | 7 | 7.759 | -0.759 | 14.50 | 1.51 | 0.00 |
| F2 | 1 | 0.416 0.142 0.064 | 7 | 7.736 | -0.736 | 14.80 | 1.52 | -0.01 |
| F3 | 1 | 0.298 0.007 0.793 | 7 | 7.760 | -0.760 | 16.58 | 1.58 | -0.01 |
| F4 | 1 | 0.265 0.636 0.177 | 7 | 7.767 | -0.767 | 14.75 | 1.52 | 0.00 |
| F5 | 1 | 0.768 0.019 0.956 | 7 | 7.738 | -0.738 | 13.31 | 1.47 | 0.00 |
| F6 | 1 | 0.487 0.473 0.002 | 7 | 7.760 | -0.760 | 12.68 | 1.45 | 0.00 |
| F7 | 1 | 0.830 0.779 0.570 | 7 | 7.750 | -0.750 | 17.61 | 1.61 | -0.01 |
| F8 | 1 | 0.837 0.297 0.443 | 7 | 7.724 | -0.724 | 16.73 | 1.59 | -0.02 |
| F9 | 1 | 0.832 0.948 0.262 | 7 | 7.755 | -0.755 | 14.57 | 1.52 | 0.00 |
| F10 | 1 | 0.943 0.150 0.735 | 7 | 7.755 | -0.755 | 15.05 | 1.53 | -0.01 |
| F11 | 1 | 0.920 0.499 0.731 | 7 | 7.746 | -0.746 | 15.68 | 1.55 | 0.00 |
| F12 | 1 | 0.683 0.575 0.240 | 7 | 7.757 | -0.757 | 15.36 | 1.54 | +0.01 |
| F13 | 1 | 0.627 0.996 0.664 | 7 | 7.752 | -0.752 | 14.22 | 1.50 | -0.01 |
| F14 | 1 | 0.572 0.051 0.381 | 7 | 7.766 | -0.766 | 14.28 | 1.51 | -0.01 |
| F15 | 1 | 0.675 0.329 0.802 | 7 | 7.752 | -0.752 | 14.59 | 1.52 | -0.01 |
| F16 | 1 | 0.525 0.822 0.079 | 7 | 7.745 | -0.745 | 14.47 | 1.51 | 0.00 |
| F17 | 1 | 0.083 0.089 0.052 | 7 | 7.752 | -0.752 | 13.51 | 1.48 | -0.01 |
| F18 | 1 | 0.096 0.029 0.504 | 7 | 7.756 | -0.756 | 16.80 | 1.59 | -0.01 |
| F19 | 1 | 0.273 0.937 0.292 | 7 | 7.753 | -0.753 | 14.50 | 1.51 | -0.01 |
| F20 | 1 | 0.058 0.361 0.195 | 7 | 7.760 | -0.760 | 15.31 | 1.54 | 0.00 |
| F21 | 1 | 0.015 0.799 0.960 | 7 | 7.744 | -0.744 | 14.39 | 1.51 | 0.00 |
| F22 | 1 | 0.168 0.379 0.915 | 7 | 7.754 | -0.754 | 14.03 | 1.50 | 0.00 |
| F23 | 1 | 0.358 0.743 0.564 | 7 | 7.731 | -0.731 | 18.19 | 1.63 | -0.02 |
| F24 | 1 | 0.389 0.259 0.531 | 7 | 7.727 | -0.727 | 18.11 | 1.63 | -0.02 |
| F25 | 1 | 0.678 0.685 0.818 | 7 | 7.761 | -0.761 | 13.80 | 1.49 | +0.01 |
| F26 | 1 | 0.717 0.269 0.134 | 7 | 7.750 | -0.750 | 12.91 | 1.46 | 0.00 |
| F27 | 1 | 0.861 0.525 0.014 | 7 | 7.737 | -0.737 | 11.13 | 1.39 | 0.00 |
| F28 | 1 | 0.992 0.686 0.263 | 7 | 7.761 | -0.761 | 14.36 | 1.51 | 0.00 |

For an error bar the charges were found again in r²SCAN+U with lighter settings: 500 eV, a 1×1×1 mesh, a grid of 100×96×108 points and no rVV10.

```
* Integrated atomic properties
# Integrable properties 1 to 4
# Id   cp   ncp   Name  Z   mult     Volume            Pop             Lap          electrons
  1    1    1      F    9   --   9.76304415E+01  9.76532823E+00  1.21088759E-01  7.75828351E+00
  2    2    2      F    9   --   9.96356541E+01  9.62700298E+00 -3.13478706E-01  7.73533808E+00
  3    3    3      F    9   --   1.12189449E+02  9.69140809E+00 -3.07839358E+00  7.76399942E+00
  4    4    4      F    9   --   9.93002430E+01  9.76056313E+00 -9.42520648E-02  7.76731508E+00
  5    5    5      F    9   --   8.97553608E+01  9.77261573E+00  1.54269042E-01  7.74006377E+00
  6    6    6      F    9   --   8.56714205E+01  9.64906189E+00 -8.64382109E-02  7.76442607E+00
  7    7    7      F    9   --   1.18214737E+02  9.75523933E+00  9.39449614E-01  7.74983815E+00
  8    8    8      F    9   --   1.13276778E+02  9.64132532E+00  1.61485275E+00  7.72467684E+00
  9    9    9      F    9   --   9.84731275E+01  9.81162377E+00  3.98727803E-01  7.75674746E+00
  10   10   10     F    9   --   1.01724424E+02  9.61103243E+00 -1.17945522E-01  7.75685531E+00
  11   11   11     F    9   --   1.05761430E+02  1.03763366E+01 -6.08319260E-01  7.74699128E+00
  12   12   12     F    9   --   1.03984136E+02  9.82442228E+00 -1.55630974E-02  7.75906888E+00
  13   13   13     F    9   --   9.60854197E+01  9.66369119E+00  1.12977538E+00  7.75331513E+00
  14   14   14     F    9   --   9.69094704E+01  9.95328612E+00 -1.24056485E+00  7.76695273E+00
  15   15   15     F    9   --   9.83814418E+01  9.58466865E+00 -1.74589202E-01  7.75184396E+00
  16   16   16     F    9   --   9.75588791E+01  9.65202127E+00 -2.94968432E+00  7.74734534E+00
  17   17   17     F    9   --   9.07796781E+01  9.59834748E+00  4.53536243E-01  7.75256265E+00
  18   18   18     F    9   --   1.14448994E+02  9.62501444E+00 -3.93962563E+00  7.75740242E+00
  19   19   19     F    9   --   9.84075690E+01  9.68902999E+00 -1.86076368E+00  7.75713471E+00
  20   20   20     F    9   --   1.03224872E+02  9.75540586E+00  1.06815954E-01  7.76096880E+00
  21   21   21     F    9   --   9.71384516E+01  9.63855502E+00 -4.85940605E-01  7.74645212E+00
  22   22   22     F    9   --   9.46210763E+01  9.72909815E+00 -1.16219167E-01  7.75293926E+00
  23   23   23     F    9   --   1.22147439E+02  9.73934621E+00 -5.40805103E+00  7.73002359E+00
  24   24   24     F    9   --   1.22072377E+02  9.78071701E+00 -3.03199168E+00  7.72646072E+00
  25   25   25     F    9   --   9.32893597E+01  9.74128948E+00 -4.91033459E-02  7.76251699E+00
  26   26   26     F    9   --   8.70816664E+01  9.65677245E+00  7.17996558E-01  7.75136388E+00
  27   27   27     F    9   --   7.49655028E+01  9.63113880E+00  3.27908722E-01  7.73784935E+00
  28   28   28     F    9   --   9.67653921E+01  9.75013820E+00 -5.03530303E-01  7.76220034E+00
  29   29   29     Ge   32  --   1.34804969E+02  2.96524876E+01  4.16194462E-01  1.24388039E+01
  30   30   30     Ge   32  --   1.48241053E+02  3.55452343E+01  7.34468765E-01  1.24543321E+01
  31   31   31     Ge   32  --   1.30963053E+02  2.88329992E+01  2.00465218E-02  1.24523394E+01
  32   32   32     Ge   32  --   1.23392823E+02  2.89283062E+01  8.52276213E-03  1.24282803E+01
  33   33   33     Np   93  --   1.02862796E+02  8.68499633E+01 -4.02115528E-01  1.20142804E+01
  34   34   34     Np   93  --   9.90767183E+01  8.26989978E+01 -5.95584784E-01  1.20003682E+01
  35   35   35     Np   93  --   1.01033227E+02  8.27903693E+01  4.24591312E+00  1.20052318E+01
  36   36   36     Np   93  --   1.08695661E+02  8.61646929E+01 -1.44670933E+00  1.20694603E+01
  37   37   37     Np   93  --   1.09351629E+02  9.71990452E+01  1.51292974E+01  1.20959661E+01
------------------------------------------------------------------------------------------------
  Sum                            3.86791672E+03  8.31136576E+02  2.16893170E-12  3.26999998E+02
```

critic2 took 3.8 s, reading the grids included, with 16 threads (Intel(R) Xeon(R) Processor @ 2.80GHz).

The error bar is the size of the change in each element's mean. It covers the settings, but neither the functional nor the choice of how to divide space.

| Element | First run (e) | Lighter settings (e) | ± |
| --- | --- | --- | --- |
| Np | +2.959 | +2.963 | 0.004 |
| Ge | +1.554 | +1.557 | 0.002 |
| F | -0.750 | -0.751 | 0.001 |

Hirshfeld's rule divides space otherwise. It shares the density at each point among the atoms in proportion to their free, neutral densities, and usually gives smaller charges. Here it was applied to the smooth valence density of the first run.

```
* Integrated atomic properties
# Integrable properties 1 to 4
# Id   cp   ncp   Name  Z   mult     Volume            Pop             Lap          electrons
  1    1    1      F    9   --   6.33308588E+01  9.24478946E+00 -2.28463297E+00  7.20445295E+00
  2    2    2      F    9   --   6.61635142E+01  9.37547989E+00 -2.14996627E+00  7.24258559E+00
  3    3    3      F    9   --   6.62630650E+01  9.20275060E+00 -2.31088184E+00  7.22965851E+00
  4    4    4      F    9   --   6.45912809E+01  9.18935411E+00 -2.23719240E+00  7.21655115E+00
  5    5    5      F    9   --   6.06083840E+01  9.22141658E+00 -2.29046706E+00  7.22118506E+00
  6    6    6      F    9   --   5.84943939E+01  9.13723052E+00 -2.40620120E+00  7.17529427E+00
  7    7    7      F    9   --   7.08259916E+01  9.17420753E+00 -2.22556888E+00  7.22817006E+00
  8    8    8      F    9   --   7.27643829E+01  9.18653912E+00 -1.95844954E+00  7.25963424E+00
  9    9    9      F    9   --   6.21512517E+01  9.22151856E+00 -2.33893285E+00  7.22183123E+00
  10   10   10     F    9   --   6.40216762E+01  9.40355429E+00 -2.31554634E+00  7.22894445E+00
  11   11   11     F    9   --   7.05369976E+01  9.15788095E+00 -2.11300158E+00  7.21531252E+00
  12   12   12     F    9   --   6.71157997E+01  9.31628441E+00 -2.22305542E+00  7.23066039E+00
  13   13   13     F    9   --   6.27246048E+01  9.22336859E+00 -2.24828630E+00  7.23384488E+00
  14   14   14     F    9   --   6.12543645E+01  9.24145847E+00 -2.31670881E+00  7.23314966E+00
  15   15   15     F    9   --   6.56413543E+01  9.19838643E+00 -2.17950423E+00  7.23930890E+00
  16   16   16     F    9   --   6.23721865E+01  9.27395050E+00 -2.32912332E+00  7.22173940E+00
  17   17   17     F    9   --   6.04396987E+01  9.23398441E+00 -2.31124497E+00  7.22908070E+00
  18   18   18     F    9   --   6.66587489E+01  9.13867385E+00 -2.32509105E+00  7.22758093E+00
  19   19   19     F    9   --   6.23460819E+01  9.17316779E+00 -2.29359656E+00  7.23140588E+00
  20   20   20     F    9   --   6.57287776E+01  9.27046844E+00 -2.25012080E+00  7.21329540E+00
  21   21   21     F    9   --   6.36424539E+01  9.37891521E+00 -2.26542828E+00  7.23026729E+00
  22   22   22     F    9   --   6.27018217E+01  9.19630371E+00 -2.29712831E+00  7.20155421E+00
  23   23   23     F    9   --   7.45754306E+01  9.41278345E+00 -2.00426718E+00  7.26291350E+00
  24   24   24     F    9   --   7.70868628E+01  9.31093774E+00 -1.93747743E+00  7.26796037E+00
  25   25   25     F    9   --   6.16030780E+01  9.16257356E+00 -2.30778476E+00  7.20908819E+00
  26   26   26     F    9   --   5.95805988E+01  9.28529476E+00 -2.31734782E+00  7.19451839E+00
  27   27   27     F    9   --   5.37455472E+01  9.27484866E+00 -2.31965633E+00  7.22696280E+00
  28   28   28     F    9   --   6.29046958E+01  9.17508052E+00 -2.31101337E+00  7.20380417E+00
  29   29   29     Ge   32  --   2.00385921E+02  3.12538437E+01  4.21913629E+00  1.34791440E+01
  30   30   30     Ge   32  --   2.17206654E+02  3.00843896E+01  4.09738253E+00  1.35001740E+01
  31   31   31     Ge   32  --   1.95483030E+02  3.00516970E+01  4.24941028E+00  1.35115831E+01
  32   32   32     Ge   32  --   1.81824119E+02  3.05150842E+01  4.43520847E+00  1.34942188E+01
  33   33   33     Np   93  --   2.48971216E+02  8.83754631E+01  9.29173398E+00  1.41298751E+01
  34   34   34     Np   93  --   2.26500330E+02  9.65028961E+01  9.61467310E+00  1.41657941E+01
  35   35   35     Np   93  --   2.31987259E+02  8.78957666E+01  9.44317066E+00  1.41415489E+01
  36   36   36     Np   93  --   2.71572648E+02  8.49799144E+01  8.80467195E+00  1.41247028E+01
  37   37   37     Np   93  --   2.84111640E+02  9.00943294E+01  8.71228860E+00  1.41522016E+01
------------------------------------------------------------------------------------------------
  Sum                            3.86791672E+03  8.28534586E+02 -5.90461013E-11  3.26999997E+02
```

critic2 took 15.2 s, reading the grids included, with 16 threads (AMD EPYC).

| Element | Valence | Mean N | Hirshfeld charge (e) | Bader charge (e) |
| --- | --- | --- | --- | --- |
| Np | 15 | 14.143 | +0.857 | +2.959 |
| Ge | 14 | 13.496 | +0.504 | +1.554 |
| F | 7 | 7.225 | -0.225 | -0.750 |

The nominal charges are oxidation states that were assumed with the composition, and not calculated, so they need not be this structure's. Against them the mean Bader charges are Np +2.96 for +4 (74%), Ge +1.55 for +2 (78%) and F -0.75 for -1 (75%).

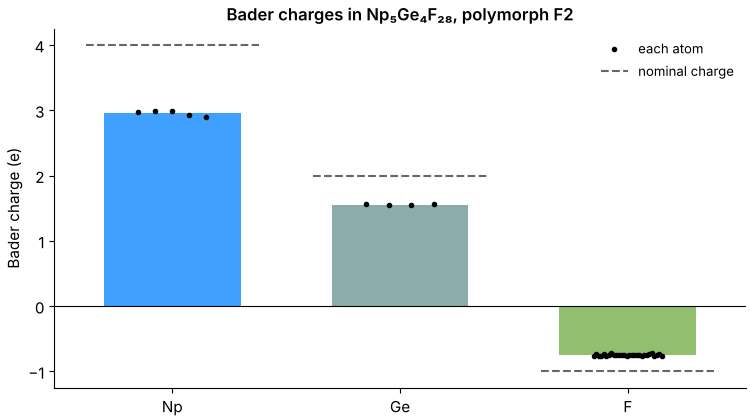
The Bader charge of each atom (dots) and each element's mean (bars), with the assumed nominal charges (dashed).

Neighbours are pairs with no third atom in the sphere that they span, and within 1.2 times either atom's nearest distance, with each distance scaled by the two covalent radii. A contact with under a fifth of the density of the densest one between the same elements is left out, as is one whose line dips twice. Along each pair's straight line the density of all electrons was interpolated, and its least value found. That lies close to the bond critical point of an unbent bond. It is low where closed shells touch, and higher where electrons are shared. Its place divides the distance into two radii.

| Pair | Distance (Å) | In the cell | Least density (e/Å³) | First radius (Å) | Second radius (Å) |
| --- | --- | --- | --- | --- | --- |
| Ge3–F11 | 1.847 | 1 | 0.782 | 0.89 | 0.96 |
| Ge1–F1 | 1.861 | 1 | 0.736 | 0.89 | 0.97 |
| Ge1–F22 | 1.877 | 1 | 0.708 | 0.90 | 0.98 |
| Ge2–F20 | 1.891 | 1 | 0.687 | 0.91 | 0.98 |
| Ge4–F26 | 1.891 | 1 | 0.688 | 0.91 | 0.98 |
| Ge2–F4 | 1.894 | 1 | 0.689 | 0.91 | 0.98 |
| Ge2–F28 | 1.899 | 1 | 0.673 | 0.91 | 0.99 |
| Ge4–F6 | 1.972 | 1 | 0.563 | 0.95 | 1.03 |
| Ge1–F6 | 1.978 | 1 | 0.553 | 0.95 | 1.03 |
| Ge3–F25 | 1.984 | 1 | 0.554 | 0.95 | 1.03 |
| Ge4–F12 | 2.036 | 1 | 0.501 | 0.98 | 1.06 |
| Ge3–F7 | 2.144 | 1 | 0.387 | 1.05 | 1.09 |
| Ge3–F15 | 2.211 | 1 | 0.342 | 1.08 | 1.13 |
| Np5–F24 | 2.071 | 1 | 0.847 | 1.14 | 0.93 |
| Np4–F8 | 2.085 | 1 | 0.818 | 1.15 | 0.94 |
| Np5–F23 | 2.087 | 1 | 0.812 | 1.15 | 0.94 |
| Np1–F2 | 2.139 | 1 | 0.702 | 1.18 | 0.96 |
| Np2–F27 | 2.182 | 1 | 0.613 | 1.20 | 0.98 |
| Np4–F7 | 2.183 | 1 | 0.631 | 1.20 | 0.98 |
| Np2–F15 | 2.200 | 1 | 0.633 | 1.21 | 0.99 |
| Np3–F27 | 2.205 | 1 | 0.579 | 1.21 | 0.99 |
| Np1–F19 | 2.212 | 1 | 0.609 | 1.24 | 0.97 |
| Np3–F16 | 2.220 | 1 | 0.559 | 1.22 | 1.00 |
| Np3–F5 | 2.220 | 1 | 0.568 | 1.22 | 1.00 |
| Np4–F18 | 2.225 | 1 | 0.576 | 1.25 | 0.98 |
| Np5–F13 | 2.237 | 1 | 0.560 | 1.23 | 1.01 |
| Np1–F17 | 2.244 | 1 | 0.534 | 1.23 | 1.01 |
| Np4–F14 | 2.254 | 1 | 0.537 | 1.24 | 1.01 |
| Np1–F16 | 2.257 | 1 | 0.520 | 1.24 | 1.02 |
| Np2–F10 | 2.260 | 1 | 0.518 | 1.24 | 1.02 |
| Np3–F9 | 2.260 | 1 | 0.530 | 1.24 | 1.02 |
| Np4–F9 | 2.260 | 1 | 0.507 | 1.24 | 1.02 |
| Np1–F3 | 2.264 | 1 | 0.542 | 1.27 | 1.00 |
| Np3–F12 | 2.265 | 1 | 0.530 | 1.25 | 1.02 |
| Np1–F21 | 2.266 | 1 | 0.515 | 1.25 | 1.02 |
| Np3–F21 | 2.271 | 1 | 0.520 | 1.25 | 1.02 |
| Np4–F10 | 2.271 | 1 | 0.518 | 1.27 | 1.00 |
| Np2–F5 | 2.273 | 1 | 0.500 | 1.25 | 1.02 |
| Np2–F17 | 2.275 | 1 | 0.504 | 1.25 | 1.02 |
| Np5–F18 | 2.280 | 1 | 0.485 | 1.25 | 1.03 |
| Np5–F3 | 2.282 | 1 | 0.515 | 1.28 | 1.00 |
| Np3–F25 | 2.313 | 1 | 0.459 | 1.27 | 1.04 |
| Np5–F19 | 2.317 | 1 | 0.431 | 1.27 | 1.04 |
| Np4–F13 | 2.331 | 1 | 0.432 | 1.28 | 1.05 |
| Np2–F26 | 2.348 | 1 | 0.420 | 1.29 | 1.06 |
| Np2–F22 | 2.349 | 1 | 0.409 | 1.29 | 1.06 |
| Np3–F28 | 2.372 | 1 | 0.385 | 1.30 | 1.07 |
| Np5–F14 | 2.372 | 1 | 0.395 | 1.30 | 1.07 |
| Np1–F1 | 2.391 | 1 | 0.362 | 1.32 | 1.08 |
| Np2–F20 | 2.403 | 1 | 0.359 | 1.32 | 1.08 |
| Np1–F4 | 2.464 | 1 | 0.315 | 1.36 | 1.11 |
| Np2–F11 | 2.576 | 1 | 0.235 | 1.39 | 1.18 |

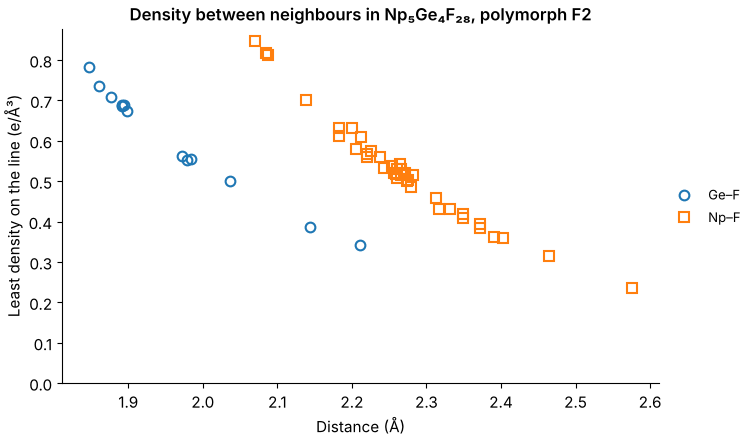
The least electron density on the straight line between each pair of neighbours, against their distance.

This is the density in e/Å³ along the densest contact of each pair of elements, against the share of the way from the first atom to the second.

| Share | Ge–F, 1.85 Å | Np–F, 2.07 Å |
| --- | --- | --- |
| 0.15 | 56.8 | 65.3 |
| 0.20 | 25.1 | 28.9 |
| 0.25 | 9.89 | 11.2 |
| 0.30 | 4.01 | 5.01 |
| 0.35 | 1.85 | 2.85 |
| 0.40 | 1.07 | 1.84 |
| 0.45 | 0.814 | 1.26 |
| 0.50 | 0.795 | 0.946 |
| 0.55 | 0.935 | 0.847 |
| 0.60 | 1.25 | 0.958 |
| 0.65 | 1.82 | 1.33 |
| 0.70 | 2.78 | 2.07 |
| 0.75 | 4.35 | 3.4 |
| 0.80 | 6.75 | 5.67 |
| 0.85 | 9.95 | 9.09 |

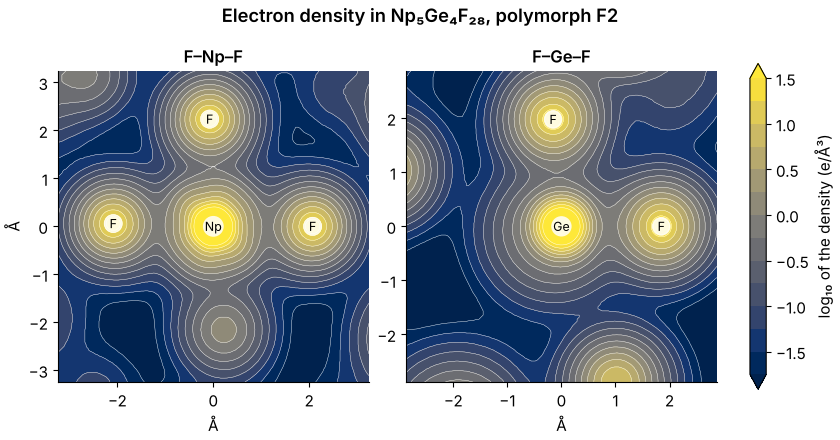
The density of all electrons in planes through F–Np–F and F–Ge–F, with contours a quarter of a decade apart. Atoms within 0.35 Å of a plane are labelled.

The electron localisation function, ELF, is near 1 where electrons pair, 0.5 in a uniform gas, and near 0 between closed shells. It was found from the smooth valence orbitals, as the mean of the two spins', on a grid of 50×48×54 points, so it is only qualitative near a nucleus, and means nothing inside the cores. These are its values along the same lines.

| Share | Ge–F | Np–F |
| --- | --- | --- |
| 0.25 | 0.04 | 0.75 |
| 0.30 | 0.09 | 0.77 |
| 0.35 | 0.15 | 0.73 |
| 0.40 | 0.20 | 0.63 |
| 0.45 | 0.24 | 0.45 |
| 0.50 | 0.33 | 0.28 |
| 0.55 | 0.49 | 0.23 |
| 0.60 | 0.67 | 0.37 |
| 0.65 | 0.78 | 0.59 |
| 0.70 | 0.81 | 0.75 |
| 0.75 | 0.79 | 0.81 |

| Pair | Mean ELF where the density is least |
| --- | --- |
| Ge–F | 0.23 |
| Np–F | 0.15 |

Its maxima above 0.6 that lie over 0.45 Å from every nucleus mark bonding pairs, lone pairs, or the closed outer shell of an anion or a cation. One this close to a heavy atom can lie inside its core. In a void with almost no density the function is unreliable. Those over 0.5 Å beyond the nearest atom's covalent radius aren't listed. This is the highest beside each site.

| Nearest site | ELF | Fractional position | Distance (Å) | Next nearest | Its distance (Å) |
| --- | --- | --- | --- | --- | --- |
| Ge2 | 0.94 | 0.140 0.479 0.481 | 1.34 | F20 | 2.68 |
| Ge3 | 0.94 | 0.580 0.542 0.519 | 1.43 | F23 | 2.65 |
| Ge4 | 0.92 | 0.420 0.375 0.278 | 1.26 | F24 | 2.38 |
| Ge1 | 0.90 | 0.400 0.479 0.685 | 1.27 | F24 | 2.26 |
| Np1 | 0.86 | 0.280 0.812 0.037 | 0.80 | F1 | 1.82 |
| F11 | 0.86 | 0.960 0.500 0.685 | 0.55 | Ge3 | 2.10 |
| F6 | 0.86 | 0.540 0.521 0.000 | 0.56 | Ge4 | 2.16 |
| F28 | 0.86 | 0.960 0.688 0.315 | 0.56 | Ge2 | 2.08 |
| F4 | 0.86 | 0.320 0.604 0.167 | 0.56 | Ge2 | 2.19 |
| F1 | 0.86 | 0.280 0.729 0.815 | 0.55 | Ge1 | 2.08 |
| F26 | 0.86 | 0.720 0.208 0.167 | 0.55 | Ge4 | 2.08 |
| F20 | 0.85 | 0.100 0.312 0.204 | 0.55 | Ge2 | 2.11 |
| F12 | 0.85 | 0.720 0.562 0.296 | 0.55 | Ge4 | 2.22 |
| Np3 | 0.85 | 0.740 0.792 0.130 | 0.71 | F9 | 1.80 |
| F25 | 0.85 | 0.640 0.729 0.778 | 0.57 | Ge3 | 2.09 |
| F14 | 0.85 | 0.560 0.062 0.315 | 0.57 | F2 | 2.41 |
| F13 | 0.85 | 0.660 0.979 0.722 | 0.55 | F5 | 2.12 |
| F21 | 0.85 | 0.020 0.750 0.926 | 0.52 | F27 | 2.32 |
| F15 | 0.85 | 0.620 0.292 0.778 | 0.55 | Ge3 | 2.44 |
| Np4 | 0.85 | 0.780 0.083 0.556 | 0.75 | F13 | 1.77 |
| F22 | 0.85 | 0.200 0.333 0.963 | 0.59 | Ge1 | 2.12 |
| Np2 | 0.85 | 0.920 0.271 0.037 | 0.73 | F20 | 1.80 |
| F7 | 0.85 | 0.880 0.771 0.537 | 0.55 | Np4 | 2.28 |
| F5 | 0.85 | 0.720 0.021 0.907 | 0.54 | F13 | 2.15 |
| F2 | 0.85 | 0.460 0.146 0.019 | 0.57 | Np1 | 2.38 |
| F8 | 0.85 | 0.880 0.354 0.444 | 0.56 | Np4 | 2.55 |
| F10 | 0.85 | 0.000 0.188 0.722 | 0.56 | Np2 | 2.41 |
| F17 | 0.85 | 0.120 0.146 0.074 | 0.55 | F20 | 2.21 |
| F24 | 0.85 | 0.420 0.312 0.500 | 0.56 | Np5 | 2.53 |
| F19 | 0.85 | 0.220 0.896 0.296 | 0.54 | Np1 | 2.32 |
| F23 | 0.85 | 0.380 0.688 0.593 | 0.54 | Ge1 | 2.47 |
| F16 | 0.84 | 0.500 0.771 0.111 | 0.53 | Np1 | 2.29 |
| F9 | 0.84 | 0.800 0.000 0.241 | 0.53 | Np4 | 2.29 |
| F27 | 0.84 | 0.880 0.500 0.074 | 0.55 | F20 | 2.07 |
| F3 | 0.84 | 0.280 0.062 0.815 | 0.54 | Np1 | 2.25 |
| F18 | 0.84 | 0.080 0.000 0.444 | 0.57 | Np4 | 2.27 |
| Np5 | 0.84 | 0.420 0.938 0.574 | 0.71 | F23 | 1.61 |

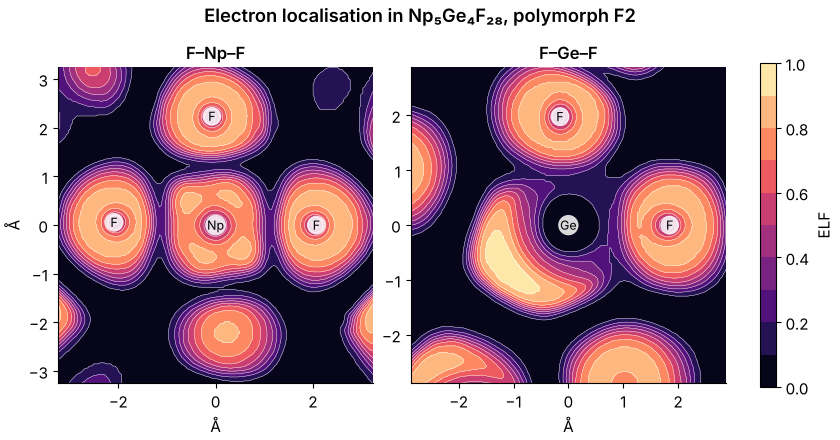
The electron localisation function of the valence electrons in planes through F–Np–F and F–Ge–F. Atoms within 0.35 Å of a plane are labelled, and values inside their cores mean nothing. Any specks or ragged edges where the density is low are numerical noise.

VASP averages an electron's electrostatic energy in the smooth density over a small sphere round each nucleus. Between atoms of one element, a lower energy tends to bind the core electrons more tightly. It isn't a core level, which also feels exchange and correlation, and the true shape of the atom's own shells inside its sphere. So calculated core levels can split by more or less. These are VASP's values in eV, with the atoms in order of atomic number.

```
 average (electrostatic) potential at core
       1-119.8918       2-119.1750       3-119.8302       4-119.6537       5-119.8145
       6-120.2036       7-119.6211       8-119.1160       9-119.9642      10-119.7688
      11-119.4679      12-119.5238      13-119.4488      14-119.4905      15-119.1819
      16-120.0576      17-119.7513      18-119.8891      19-119.6779      20-119.6620
      21-119.7077      22-119.9790      23-119.1420      24-119.0133      25-119.8305
      26-119.8994      27-119.8212      28-119.8197      29 -36.6372      30 -36.4092
      31 -36.4534      32 -36.6039      33-112.0891      34-112.1307      35-112.1857
      36-111.7189      37-111.3240
```

| Site | Energy at the core (eV) | Below the element's mean (eV) | Madelung potential of the Bader charges (V) | Of the nominal charges (V) |
| --- | --- | --- | --- | --- |
| Np1 | -112.089 | +0.20 | -26.43 | -35.28 |
| Np2 | -112.131 | +0.24 | -27.11 | -36.30 |
| Np3 | -112.186 | +0.30 | -26.81 | -35.84 |
| Np4 | -111.719 | -0.17 | -24.59 | -33.10 |
| Np5 | -111.324 | -0.57 | -23.84 | -32.35 |
| Ge1 | -36.637 | +0.11 | -16.44 | -21.61 |
| Ge2 | -36.409 | -0.12 | -15.84 | -20.81 |
| Ge3 | -36.453 | -0.07 | -15.55 | -20.55 |
| Ge4 | -36.604 | +0.08 | -16.54 | -21.70 |
| F1 | -119.892 | +0.23 | +7.23 | +9.38 |
| F2 | -119.175 | -0.48 | +7.27 | +9.71 |
| F3 | -119.830 | +0.17 | +9.42 | +12.83 |
| F4 | -119.654 | 0.00 | +7.40 | +9.53 |
| F5 | -119.814 | +0.16 | +8.33 | +11.34 |
| F6 | -120.204 | +0.55 | +6.66 | +8.19 |
| F7 | -119.621 | -0.04 | +8.43 | +11.43 |
| F8 | -119.116 | -0.54 | +8.36 | +11.44 |
| F9 | -119.964 | +0.31 | +9.19 | +12.55 |
| F10 | -119.769 | +0.11 | +9.37 | +12.68 |
| F11 | -119.468 | -0.19 | +6.71 | +8.67 |
| F12 | -119.524 | -0.13 | +7.87 | +10.11 |
| F13 | -119.449 | -0.21 | +9.63 | +13.35 |
| F14 | -119.490 | -0.17 | +10.42 | +14.16 |
| F15 | -119.182 | -0.48 | +8.00 | +10.40 |
| F16 | -120.058 | +0.40 | +8.73 | +11.79 |
| F17 | -119.751 | +0.09 | +8.69 | +11.70 |
| F18 | -119.889 | +0.23 | +10.07 | +13.96 |
| F19 | -119.678 | +0.02 | +9.61 | +13.20 |
| F20 | -119.662 | 0.00 | +7.23 | +9.32 |
| F21 | -119.708 | +0.05 | +7.94 | +10.78 |
| F22 | -119.979 | +0.32 | +7.15 | +9.16 |
| F23 | -119.142 | -0.52 | +9.50 | +13.08 |
| F24 | -119.013 | -0.64 | +10.33 | +14.14 |
| F25 | -119.831 | +0.17 | +7.76 | +10.04 |
| F26 | -119.899 | +0.24 | +6.97 | +8.95 |
| F27 | -119.821 | +0.16 | +7.82 | +10.41 |
| F28 | -119.820 | +0.16 | +7.65 | +10.02 |

The Madelung potentials are Ewald sums over point charges at the other nuclei. A higher one binds electrons more tightly, but it leaves out the atom's own charge and the shapes of its neighbours, so it need not follow small shifts. Their energy, E = ½ Σ qV, is -8.87 eV per atom with the Bader charges and -15.85 with the nominal ones.

## Thermal expansion and heat capacity of polymorph F2

The potential here is PET-OMat (pet-omat-s v1.0.0), an open one that learned PBE and covers these elements. It has no spin–orbit coupling, and no bar covers that. Np is given a mass of 237.05, and the heat and damage of radioactive decay are left out.

A harmonic crystal doesn't expand. A real one does because its frequencies change with strain, so that straining it can lower the phonons' free energy at the cost of some elastic energy. Two routes are taken. The first expands to first order about the static structure, which gives every direction. The second finds the least of the free energy over several volumes, which also gives the bulk modulus against temperature, but it keeps the static shape of the cell at each volume. Neither includes the change of frequency that the phonons' own amplitudes bring.

Polymorph F2's values are those of ordering F2-1 (P1, 37 atoms) alone. It stands for 100% of the weight at 300 K, which is its own and that of any other orderings that weren't calculated and are assigned to it. It is periodic, so disorder among the sites isn't included.

### Polymorph F2

The ordering (P1, 37 atoms) was taken from DFT and relaxed again in PET-OMat, since phonons need a structure at rest in the forces that are used. Its volume went from 15.491 to 17.192 Å³ per atom, a change of 11.0%, and the furthest that an atom moved within the cell was 0.621 Å. The conventional cell is then a = 8.493, b = 8.490 and c = 8.894 Å, with α = 84.0°, β = 91.6° and γ = 86.3°.

The force constants come from moving each of the 37 atoms of the primitive cell by ±0.02 Å along three axes, in a supercell of 333 atoms whose shortest repeat is 19.5 Å. On a mesh of 8×8×8 wave vectors, which avoids Γ, the frequencies reach 17.42 THz and average 6.29 THz. The lowest is 0.17 THz, so none is imaginary.

The mesh's modes are spread as follows, per atom of the crystal. Each mode is divided among the elements by their shares of its kinetic energy.

| Frequency (THz) | All | F | Ge | Np |
| --- | --- | --- | --- | --- |
| 0.00 to 0.58 | 0.0200 | 0.0058 | 0.0051 | 0.0091 |
| 0.58 to 1.16 | 0.1031 | 0.0343 | 0.0242 | 0.0447 |
| 1.16 to 1.74 | 0.1385 | 0.0551 | 0.0314 | 0.0520 |
| 1.74 to 2.32 | 0.1667 | 0.0915 | 0.0308 | 0.0444 |
| 2.32 to 2.90 | 0.1896 | 0.1199 | 0.0242 | 0.0455 |
| 2.90 to 3.48 | 0.2022 | 0.1426 | 0.0248 | 0.0348 |
| 3.48 to 4.06 | 0.2053 | 0.1495 | 0.0228 | 0.0331 |
| 4.06 to 4.64 | 0.1974 | 0.1424 | 0.0288 | 0.0262 |
| 4.64 to 5.23 | 0.2107 | 0.1562 | 0.0257 | 0.0288 |
| 5.23 to 5.81 | 0.1874 | 0.1495 | 0.0157 | 0.0222 |
| 5.81 to 6.39 | 0.1543 | 0.1225 | 0.0171 | 0.0147 |
| 6.39 to 6.97 | 0.1427 | 0.1206 | 0.0099 | 0.0123 |
| 6.97 to 7.55 | 0.1339 | 0.1145 | 0.0111 | 0.0082 |
| 7.55 to 8.13 | 0.0832 | 0.0706 | 0.0087 | 0.0040 |
| 8.13 to 8.71 | 0.0897 | 0.0840 | 0.0023 | 0.0034 |
| 8.71 to 9.29 | 0.1284 | 0.1201 | 0.0039 | 0.0044 |
| 9.29 to 9.87 | 0.1148 | 0.1059 | 0.0056 | 0.0032 |
| 9.87 to 10.45 | 0.0743 | 0.0700 | 0.0026 | 0.0017 |
| 10.45 to 11.03 | 0.0499 | 0.0464 | 0.0023 | 0.0012 |
| 11.03 to 11.61 | 0.0687 | 0.0605 | 0.0073 | 0.0010 |
| 11.61 to 12.19 | 0.0621 | 0.0596 | 0.0012 | 0.0013 |
| 12.19 to 12.77 | 0.0071 | 0.0067 | 0.0003 | 0.0001 |
| 12.77 to 13.35 | 0.0293 | 0.0272 | 0.0018 | 0.0004 |
| 13.35 to 13.93 | 0.0580 | 0.0544 | 0.0025 | 0.0011 |
| 13.93 to 14.51 | 0.0572 | 0.0524 | 0.0031 | 0.0017 |
| 14.51 to 15.10 | 0.0538 | 0.0475 | 0.0024 | 0.0039 |
| 15.10 to 15.68 | 0.0176 | 0.0157 | 0.0011 | 0.0008 |
| 15.68 to 16.26 | 0.0197 | 0.0171 | 0.0021 | 0.0006 |
| 16.26 to 16.84 | 0.0071 | 0.0061 | 0.0007 | 0.0004 |
| 16.84 to 17.42 | 0.0270 | 0.0216 | 0.0052 | 0.0003 |

#### Heat capacity and entropy

With x = hν/kT, a mode adds k·x²eˣ/(eˣ − 1)² to the heat capacity, k[x/(eˣ − 1) − ln(1 − e⁻ˣ)] to the entropy, and hν/2 + kT ln(1 − e⁻ˣ) to the free energy. These are averaged over the mesh, and given per atom. The mean square frequency is 54.62 THz², which corresponds to a Debye temperature of (h/k)·√(5⟨ν²⟩/3) = 458 K.

| T (K) | Free energy (meV) | Energy (meV) | Entropy (k) | Cv (k) | Cv (J/(g K)) |
| --- | --- | --- | --- | --- | --- |
| 0 | 39.00 | 39.00 | 0.0000 | 0.0000 | 0.0000 |
| 30 | 38.81 | 39.37 | 0.2136 | 0.3927 | 0.0602 |
| 40 | 38.57 | 39.79 | 0.3551 | 0.6017 | 0.0922 |
| 50 | 38.20 | 40.40 | 0.5118 | 0.8098 | 0.1241 |
| 75 | 36.65 | 42.67 | 0.9313 | 1.2750 | 0.1954 |
| 100 | 34.19 | 45.83 | 1.3506 | 1.6415 | 0.2515 |
| 125 | 30.84 | 49.68 | 1.7484 | 1.9211 | 0.2944 |
| 150 | 26.67 | 54.05 | 2.1183 | 2.1333 | 0.3269 |
| 200 | 16.09 | 63.91 | 2.7747 | 2.4187 | 0.3706 |
| 250 | 2.90 | 74.74 | 3.3344 | 2.5904 | 0.3969 |
| 300 | −12.53 | 86.15 | 3.8170 | 2.6987 | 0.4135 |
| 350 | −29.90 | 97.94 | 4.2387 | 2.7703 | 0.4245 |
| 400 | −48.99 | 109.99 | 4.6121 | 2.8198 | 0.4321 |
| 450 | −69.59 | 122.22 | 4.9463 | 2.8551 | 0.4375 |
| 500 | −91.56 | 134.58 | 5.2486 | 2.8811 | 0.4415 |
| 600 | −139.14 | 159.57 | 5.7772 | 2.9160 | 0.4468 |
| 700 | −190.91 | 184.80 | 6.2285 | 2.9377 | 0.4501 |
| 800 | −246.32 | 210.18 | 6.6217 | 2.9520 | 0.4523 |
| 900 | −304.91 | 235.66 | 6.9700 | 2.9619 | 0.4538 |
| 1000 | −366.34 | 261.22 | 7.2825 | 2.9690 | 0.4549 |

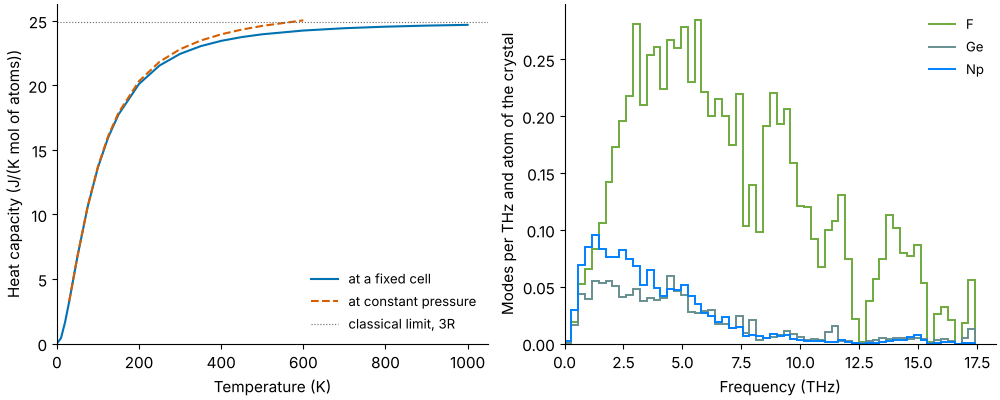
The lattice's heat capacity in F2 (left), and the density of the phonons from which it comes, divided among the elements by their shares of each mode's kinetic energy (right). The curve at constant pressure ends before the strain from warming passes 1.7% in the mean or 3% in one direction.

#### Stiffness

The cell was strained by ±0.6% in each of the six Voigt directions, with shears as engineering strains, and its atoms were relaxed each time. x, y and z are the Cartesian axes in which the conventional cell's unit vectors are a = (−0.051, 0.999, 0.015), b = (−1.000, 0.014, −0.008), c = (−0.113, −0.049, 0.992). Stresses are in GPa, and positive in tension.

| Strain | xx | yy | zz | yz | xz | xy | Energy (meV/atom) | Largest shift (Å) |
| --- | --- | --- | --- | --- | --- | --- | --- | --- |
| +xx | 0.531 | 0.078 | 0.036 | 0.009 | 0.013 | −0.042 | 0.170 | 0.028 |
| −xx | −0.540 | −0.075 | −0.024 | −0.007 | −0.018 | 0.039 | 0.174 | 0.029 |
| +yy | 0.069 | 0.322 | 0.066 | 0.068 | 0.004 | −0.010 | 0.104 | 0.054 |
| −yy | −0.085 | −0.327 | −0.060 | −0.069 | −0.003 | 0.008 | 0.104 | 0.053 |
| +zz | 0.023 | 0.066 | 0.335 | 0.032 | −0.023 | −0.002 | 0.108 | 0.032 |
| −zz | −0.039 | −0.058 | −0.340 | −0.033 | 0.024 | −0.001 | 0.109 | 0.030 |
| +yz | 0.008 | 0.066 | 0.033 | 0.067 | −0.001 | 0.011 | 0.022 | 0.018 |
| −yz | −0.010 | −0.067 | −0.030 | −0.068 | 0.000 | −0.012 | 0.022 | 0.019 |
| +xz | 0.017 | 0.004 | −0.024 | −0.001 | 0.037 | 0.018 | 0.012 | 0.024 |
| −xz | −0.015 | −0.004 | 0.024 | 0.000 | −0.037 | −0.022 | 0.012 | 0.027 |
| +xy | −0.040 | −0.009 | 0.001 | 0.012 | 0.020 | 0.107 | 0.035 | 0.026 |
| −xy | 0.042 | 0.009 | 0.002 | −0.011 | −0.019 | −0.113 | 0.036 | 0.020 |

Each column of the stiffness is the difference between two such stresses over 0.012. So C₁₁ = (0.531 − (−0.540))/0.012 = 89.3 GPa. Making the matrix symmetric and giving it the relaxed structure's symmetry changes no entry by more than 0.2 GPa.

| C (GPa) | xx | yy | zz | yz | xz | xy |
| --- | --- | --- | --- | --- | --- | --- |
| xx | 89.3 | 12.8 | 5.1 | 1.4 | 2.6 | −6.8 |
| yy | 12.8 | 54.1 | 10.4 | 11.2 | 0.6 | −1.5 |
| zz | 5.1 | 10.4 | 56.2 | 5.3 | −3.9 | −0.1 |
| yz | 1.4 | 11.2 | 5.3 | 11.3 | −0.1 | 1.9 |
| xz | 2.6 | 0.6 | −3.9 | −0.1 | 6.2 | 3.2 |
| xy | −6.8 | −1.5 | −0.1 | 1.9 | 3.2 | 18.3 |

Its least eigenvalue is 4.7 GPa, so it resists every strain. Its inverse is the compliance S, and one over the sum of S's upper left nine entries is the static bulk modulus under even pressure, 22.5 GPa.

#### Grüneisen parameters

The force constants were calculated again in each of the twelve strained cells. A mode with eigenvector e and angular frequency ω then has γᵢ = −⟨e|∂D/∂εᵢ|e⟩/(2ω²) = −∂ln ω/∂εᵢ, where D is the dynamical matrix, and its volume parameter is the mean of γ along x, y and z. The optical modes at Γ are these. Modes within 0.005 THz share their mean. No separate long-range electric term is added to the phonons, so the splitting of longitudinal from transverse optical modes is missing at Γ and rough near it.

| Mode | THz | Mostly | γ xx | γ yy | γ zz | γ volume |
| --- | --- | --- | --- | --- | --- | --- |
| 4 | 0.58 | Np 39% | 4.85 | 2.58 | −13.38 | −1.98 |
| 5 | 0.87 | Np 57% | 0.61 | 2.00 | −0.69 | 0.64 |
| 6 | 1.02 | F 46% | −8.01 | 5.15 | 0.43 | −0.81 |
| 7 | 1.19 | Ge 38% | −0.92 | 4.22 | −5.65 | −0.78 |
| 8 | 1.28 | Np 38% | −1.29 | 4.20 | 0.33 | 1.08 |
| 9 | 1.55 | F 51% | −7.32 | 0.26 | −1.31 | −2.79 |
| 10 | 1.58 | Np 53% | 1.43 | 2.25 | −0.03 | 1.22 |
| 11 | 1.70 | F 44% | −1.45 | 1.27 | 0.09 | −0.03 |
| 12 | 1.82 | F 56% | 0.30 | 1.41 | 0.56 | 0.76 |
| 13 | 1.86 | F 38% | −1.51 | 4.12 | 0.89 | 1.17 |
| 14 | 2.04 | F 81% | −0.79 | 1.78 | 0.53 | 0.51 |
| 15 | 2.20 | F 59% | −0.74 | 5.06 | −1.42 | 0.97 |
| 16 | 2.30 | F 67% | −1.74 | 1.33 | −0.41 | −0.27 |
| 17 | 2.36 | F 57% | −1.11 | 1.11 | −0.45 | −0.15 |
| 18 | 2.37 | F 69% | −0.41 | 2.12 | 1.15 | 0.95 |
| 19 | 2.53 | F 64% | −0.41 | 0.53 | −1.00 | −0.29 |
| 20 | 2.61 | F 74% | 0.98 | −0.88 | 0.46 | 0.19 |
| 21 | 2.67 | F 76% | −0.12 | 2.91 | −0.74 | 0.68 |
| 22 | 2.84 | F 66% | −0.72 | 1.72 | −0.09 | 0.30 |
| 23 | 2.93 | F 73% | −0.32 | 0.85 | −0.38 | 0.05 |
| 24 | 3.00 | F 75% | −0.32 | 0.30 | 0.14 | 0.04 |
| 25 | 3.11 | F 79% | 0.41 | 0.54 | −0.71 | 0.08 |
| 26 | 3.14 | F 61% | −0.17 | 1.53 | 0.03 | 0.46 |
| 27 | 3.17 | F 78% | −0.05 | 0.74 | 0.80 | 0.50 |
| 28 | 3.19 | F 66% | 0.53 | 1.37 | −0.41 | 0.50 |
| 29 | 3.31 | F 74% | −0.01 | 0.78 | 0.17 | 0.31 |
| 30 | 3.38 | F 82% | −0.30 | 0.80 | −0.34 | 0.05 |
| 31 | 3.54 | F 71% | 0.00 | 0.13 | 0.02 | 0.05 |
| 32 | 3.58 | F 64% | 0.54 | 0.31 | −0.13 | 0.24 |
| 33 | 3.66 | F 71% | 1.31 | −0.35 | −0.84 | 0.04 |
| 34 | 3.79 | F 62% | 0.45 | 0.98 | −0.04 | 0.46 |
| 35 | 3.87 | F 83% | −0.07 | −0.84 | −0.31 | −0.41 |
| 36 | 3.89 | F 72% | 0.77 | 0.98 | 0.73 | 0.83 |
| 37 | 3.96 | F 72% | 0.69 | 0.67 | 0.27 | 0.54 |
| 38 | 3.99 | F 60% | 0.84 | −0.08 | 0.18 | 0.32 |
| 39 | 4.07 | F 79% | −0.16 | 1.16 | −0.12 | 0.29 |
| 40 | 4.14 | F 83% | 0.61 | 0.14 | 0.29 | 0.35 |
| 41 | 4.23 | F 73% | 0.91 | 1.37 | 0.46 | 0.91 |
| 42 | 4.35 | F 72% | 0.53 | 0.96 | 0.41 | 0.63 |
| 43 | 4.37 | F 76% | 0.21 | 1.22 | 0.88 | 0.77 |
| 44 | 4.41 | F 73% | 0.29 | 0.88 | 0.29 | 0.49 |
| 45 | 4.52 | F 69% | 0.52 | 1.12 | 0.14 | 0.59 |
| 46 | 4.66 | F 81% | 0.90 | 0.80 | 0.32 | 0.67 |
| 47 | 4.68 | F 77% | −0.35 | 0.73 | 0.32 | 0.23 |
| 48 | 4.73 | F 72% | 0.80 | 1.43 | 0.92 | 1.05 |
| 49 | 4.84 | F 74% | 0.19 | 0.89 | 0.52 | 0.53 |
| 50 | 5.00 | F 78% | −0.17 | 0.27 | −0.01 | 0.03 |
| 51 | 5.06 | F 85% | 1.01 | 0.98 | 0.12 | 0.70 |
| 52 | 5.12 | F 68% | −1.26 | 0.22 | 0.21 | −0.28 |
| 53 | 5.19 | F 71% | 1.16 | 0.59 | 0.26 | 0.67 |
| 54 | 5.25 | F 78% | 1.29 | 0.07 | 0.05 | 0.47 |
| 55 | 5.30 | F 85% | 0.58 | 0.35 | 0.15 | 0.36 |
| 56 | 5.40 | F 82% | 0.52 | 1.42 | −0.02 | 0.64 |
| 57 | 5.49 | F 74% | −0.06 | 1.07 | 0.18 | 0.40 |
| 58 | 5.55 | F 50% | 1.61 | 0.38 | −0.03 | 0.65 |
| 59 | 5.70 | F 77% | 0.83 | 1.28 | 0.13 | 0.74 |
| 60 | 5.77 | F 78% | 0.60 | 0.53 | 0.65 | 0.59 |
| 61 | 5.85 | F 87% | 0.36 | 0.39 | 0.46 | 0.40 |
| 62 | 6.01 | F 74% | 1.17 | 0.15 | 0.65 | 0.66 |
| 63 | 6.08 | F 76% | −0.22 | 0.77 | 0.76 | 0.44 |
| 64 | 6.11 | F 73% | 0.07 | 0.89 | 0.34 | 0.43 |
| 65 | 6.17 | F 77% | 0.13 | 1.06 | 0.32 | 0.51 |
| 66 | 6.42 | F 86% | 0.72 | 0.82 | 0.02 | 0.52 |
| 67 | 6.53 | F 90% | 0.94 | 1.13 | 1.15 | 1.07 |
| 68 | 6.61 | F 84% | 0.46 | 0.60 | 0.61 | 0.56 |
| 69 | 6.66 | F 82% | 0.51 | 0.34 | 0.52 | 0.46 |
| 70 | 6.87 | F 90% | 0.87 | 0.85 | 0.86 | 0.86 |
| 71 | 6.95 | F 88% | 0.59 | 0.03 | 0.66 | 0.43 |
| 72 | 7.00 | F 76% | 1.42 | 0.51 | 0.53 | 0.82 |
| 73 | 7.13 | F 94% | −0.51 | 0.98 | 0.03 | 0.17 |
| 74 | 7.25 | F 78% | 0.12 | 1.27 | −0.05 | 0.45 |
| 75 | 7.36 | F 90% | 0.22 | 0.96 | 0.26 | 0.48 |
| 76 | 7.52 | F 86% | 0.51 | 0.63 | 0.37 | 0.50 |
| 77 | 7.70 | F 90% | 0.49 | 0.24 | 0.35 | 0.36 |
| 78 | 7.86 | F 75% | 0.80 | −0.50 | 1.19 | 0.49 |
| 79 | 7.88 | F 88% | 1.11 | 0.26 | 0.30 | 0.56 |
| 80 | 8.18 | F 90% | 1.12 | 1.14 | 1.04 | 1.10 |
| 81 | 8.49 | F 94% | 1.34 | 0.95 | 0.12 | 0.80 |
| 82 | 8.61 | F 96% | 1.33 | 1.51 | 0.64 | 1.16 |
| 83 | 8.75 | F 89% | 0.62 | 1.18 | 0.48 | 0.76 |
| 84 | 8.86 | F 96% | 0.75 | −0.02 | 0.32 | 0.35 |
| 85 | 8.94 | F 95% | 1.58 | 1.02 | 0.56 | 1.05 |
| 86 | 9.05 | F 96% | 3.90 | 0.14 | 1.68 | 1.91 |
| 87 | 9.23 | F 93% | 0.48 | 0.12 | 2.72 | 1.10 |
| 88 | 9.32 | F 87% | 1.79 | 0.42 | −0.04 | 0.73 |
| 89 | 9.37 | F 93% | 1.82 | 0.49 | 1.71 | 1.34 |
| 90 | 9.57 | F 97% | 3.31 | 0.63 | 0.70 | 1.55 |
| 91 | 9.78 | F 92% | 0.69 | 0.40 | 0.21 | 0.43 |
| 92 | 9.84 | F 89% | 2.11 | 1.33 | 0.32 | 1.26 |
| 93 | 10.10 | F 96% | 2.28 | 0.84 | 0.32 | 1.15 |
| 94 | 10.39 | F 96% | 1.08 | 1.73 | 1.58 | 1.46 |
| 95 | 10.48 | F 93% | 1.27 | 1.57 | 0.16 | 1.00 |
| 96 | 10.68 | F 93% | 2.82 | 1.39 | 0.20 | 1.47 |
| 97 | 11.04 | F 94% | 0.74 | 0.41 | 1.77 | 0.97 |
| 98 | 11.31 | F 87% | 0.58 | 0.44 | 0.88 | 0.63 |
| 99 | 11.40 | F 85% | 0.79 | −0.02 | −0.02 | 0.25 |
| 100 | 11.86 | F 97% | 0.22 | 0.16 | −0.14 | 0.08 |
| 101 | 12.21 | F 97% | 1.40 | 0.60 | 0.57 | 0.86 |
| 102 | 13.31 | F 94% | 0.57 | 0.40 | −0.02 | 0.31 |
| 103 | 13.45 | F 92% | 0.65 | 0.69 | −0.27 | 0.35 |
| 104 | 13.95 | F 92% | −0.31 | 0.45 | 0.32 | 0.15 |
| 105 | 14.08 | F 92% | 0.45 | 0.48 | 0.30 | 0.41 |
| 106 | 14.36 | F 91% | 0.40 | 0.28 | −0.03 | 0.21 |
| 107 | 14.60 | F 94% | 0.73 | 0.27 | 0.03 | 0.34 |
| 108 | 14.88 | F 86% | −0.04 | 0.03 | −0.36 | −0.12 |
| 109 | 15.03 | F 88% | 0.28 | 0.31 | −0.26 | 0.11 |
| 110 | 16.23 | F 90% | 0.16 | −0.09 | 0.11 | 0.06 |
| 111 | 17.05 | F 79% | −0.12 | 0.71 | −0.63 | −0.01 |

Over the whole mesh, with the branches numbered by frequency at each wave vector:

| Branch | Range (THz) | Mean γ | Its standard deviation | Heat capacity at 300 K (k) | Mostly |
| --- | --- | --- | --- | --- | --- |
| 1 | 0.17 to 0.76 | −0.82 | 1.53 | 0.999 | Np 40% |
| 2 | 0.23 to 0.97 | −0.76 | 1.21 | 0.999 | Np 43% |
| 3 | 0.33 to 1.06 | −0.47 | 1.01 | 0.998 | Np 44% |
| 4 | 0.61 to 1.19 | −0.44 | 0.86 | 0.998 | Np 46% |
| 5 | 0.87 to 1.32 | −0.20 | 0.66 | 0.997 | Np 47% |
| 6 | 1.03 to 1.43 | 0.05 | 0.64 | 0.997 | Np 40% |
| 7 | 1.19 to 1.55 | 0.27 | 0.62 | 0.996 | F 38% |
| 8 | 1.28 to 1.66 | 0.31 | 0.80 | 0.995 | F 41% |
| 9 | 1.42 to 1.77 | −0.06 | 0.70 | 0.994 | F 45% |
| 10 | 1.58 to 1.88 | 0.00 | 0.68 | 0.994 | F 47% |
| 11 | 1.68 to 1.94 | 0.27 | 0.55 | 0.993 | F 47% |
| 12 | 1.77 to 2.04 | 0.39 | 0.60 | 0.992 | F 52% |
| 13 | 1.86 to 2.16 | 0.13 | 0.47 | 0.991 | F 58% |
| 14 | 2.00 to 2.21 | 0.10 | 0.46 | 0.991 | F 60% |
| 15 | 2.07 to 2.29 | 0.35 | 0.37 | 0.990 | F 56% |
| 16 | 2.18 to 2.40 | 0.20 | 0.39 | 0.989 | F 56% |
| 17 | 2.26 to 2.47 | 0.11 | 0.33 | 0.988 | F 60% |
| 18 | 2.38 to 2.53 | 0.15 | 0.35 | 0.987 | F 61% |
| 19 | 2.45 to 2.62 | 0.27 | 0.33 | 0.986 | F 64% |
| 20 | 2.57 to 2.70 | 0.33 | 0.30 | 0.985 | F 63% |
| 21 | 2.64 to 2.78 | 0.24 | 0.31 | 0.985 | F 64% |
| 22 | 2.69 to 2.86 | 0.36 | 0.32 | 0.984 | F 66% |
| 23 | 2.76 to 2.98 | 0.23 | 0.26 | 0.983 | F 70% |
| 24 | 2.82 to 3.03 | 0.31 | 0.26 | 0.982 | F 71% |
| 25 | 2.92 to 3.09 | 0.23 | 0.24 | 0.981 | F 70% |
| 26 | 2.99 to 3.14 | 0.29 | 0.22 | 0.980 | F 71% |
| 27 | 3.07 to 3.22 | 0.24 | 0.23 | 0.979 | F 70% |
| 28 | 3.14 to 3.33 | 0.25 | 0.28 | 0.978 | F 70% |
| 29 | 3.18 to 3.40 | 0.26 | 0.22 | 0.977 | F 69% |
| 30 | 3.31 to 3.50 | 0.26 | 0.21 | 0.976 | F 72% |
| 31 | 3.39 to 3.58 | 0.29 | 0.20 | 0.974 | F 70% |
| 32 | 3.48 to 3.66 | 0.29 | 0.19 | 0.973 | F 67% |
| 33 | 3.52 to 3.72 | 0.40 | 0.19 | 0.972 | F 72% |
| 34 | 3.65 to 3.80 | 0.41 | 0.18 | 0.971 | F 72% |
| 35 | 3.72 to 3.85 | 0.28 | 0.24 | 0.970 | F 76% |
| 36 | 3.83 to 3.96 | 0.32 | 0.16 | 0.968 | F 75% |
| 37 | 3.92 to 4.01 | 0.44 | 0.18 | 0.967 | F 74% |
| 38 | 3.99 to 4.09 | 0.35 | 0.17 | 0.966 | F 76% |
| 39 | 4.05 to 4.20 | 0.37 | 0.20 | 0.965 | F 74% |
| 40 | 4.10 to 4.30 | 0.43 | 0.14 | 0.963 | F 73% |
| 41 | 4.20 to 4.36 | 0.53 | 0.17 | 0.962 | F 73% |
| 42 | 4.30 to 4.43 | 0.55 | 0.15 | 0.960 | F 73% |
| 43 | 4.37 to 4.50 | 0.53 | 0.14 | 0.959 | F 71% |
| 44 | 4.41 to 4.56 | 0.52 | 0.16 | 0.958 | F 71% |
| 45 | 4.51 to 4.64 | 0.59 | 0.17 | 0.957 | F 70% |
| 46 | 4.59 to 4.74 | 0.59 | 0.18 | 0.955 | F 73% |
| 47 | 4.66 to 4.79 | 0.47 | 0.21 | 0.954 | F 73% |
| 48 | 4.73 to 4.88 | 0.42 | 0.22 | 0.952 | F 73% |
| 49 | 4.79 to 4.95 | 0.36 | 0.22 | 0.951 | F 74% |
| 50 | 4.91 to 5.03 | 0.43 | 0.24 | 0.949 | F 75% |
| 51 | 4.98 to 5.11 | 0.41 | 0.19 | 0.947 | F 75% |
| 52 | 5.07 to 5.18 | 0.47 | 0.20 | 0.946 | F 76% |
| 53 | 5.12 to 5.24 | 0.57 | 0.15 | 0.945 | F 73% |
| 54 | 5.21 to 5.34 | 0.48 | 0.18 | 0.943 | F 76% |
| 55 | 5.28 to 5.44 | 0.47 | 0.14 | 0.941 | F 78% |
| 56 | 5.34 to 5.50 | 0.54 | 0.10 | 0.940 | F 77% |
| 57 | 5.47 to 5.58 | 0.59 | 0.10 | 0.937 | F 78% |
| 58 | 5.54 to 5.67 | 0.56 | 0.12 | 0.936 | F 81% |
| 59 | 5.62 to 5.74 | 0.53 | 0.13 | 0.934 | F 84% |
| 60 | 5.66 to 5.83 | 0.44 | 0.13 | 0.932 | F 84% |
| 61 | 5.79 to 5.92 | 0.49 | 0.11 | 0.930 | F 83% |
| 62 | 5.88 to 6.05 | 0.54 | 0.10 | 0.927 | F 79% |
| 63 | 5.99 to 6.13 | 0.58 | 0.11 | 0.925 | F 77% |
| 64 | 6.08 to 6.21 | 0.50 | 0.13 | 0.923 | F 76% |
| 65 | 6.17 to 6.33 | 0.51 | 0.14 | 0.921 | F 79% |
| 66 | 6.29 to 6.50 | 0.60 | 0.16 | 0.918 | F 83% |
| 67 | 6.41 to 6.58 | 0.70 | 0.16 | 0.915 | F 87% |
| 68 | 6.52 to 6.64 | 0.66 | 0.12 | 0.912 | F 86% |
| 69 | 6.63 to 6.74 | 0.67 | 0.15 | 0.910 | F 84% |
| 70 | 6.73 to 6.90 | 0.68 | 0.12 | 0.907 | F 83% |
| 71 | 6.81 to 7.01 | 0.50 | 0.10 | 0.904 | F 83% |
| 72 | 6.94 to 7.08 | 0.62 | 0.18 | 0.901 | F 84% |
| 73 | 7.09 to 7.24 | 0.41 | 0.11 | 0.897 | F 90% |
| 74 | 7.24 to 7.33 | 0.46 | 0.05 | 0.894 | F 81% |
| 75 | 7.34 to 7.44 | 0.48 | 0.08 | 0.892 | F 86% |
| 76 | 7.43 to 7.56 | 0.56 | 0.07 | 0.888 | F 86% |
| 77 | 7.60 to 7.73 | 0.42 | 0.06 | 0.883 | F 87% |
| 78 | 7.82 to 7.92 | 0.48 | 0.08 | 0.878 | F 84% |
| 79 | 7.88 to 7.98 | 0.54 | 0.06 | 0.876 | F 83% |
| 80 | 8.18 to 8.28 | 1.11 | 0.08 | 0.868 | F 91% |
| 81 | 8.38 to 8.52 | 0.68 | 0.12 | 0.861 | F 94% |
| 82 | 8.58 to 8.68 | 1.09 | 0.15 | 0.855 | F 95% |
| 83 | 8.67 to 8.80 | 0.90 | 0.17 | 0.852 | F 94% |
| 84 | 8.79 to 8.93 | 0.86 | 0.17 | 0.848 | F 94% |
| 85 | 8.93 to 9.03 | 0.98 | 0.26 | 0.845 | F 95% |
| 86 | 9.05 to 9.21 | 1.27 | 0.40 | 0.840 | F 95% |
| 87 | 9.18 to 9.29 | 0.55 | 0.23 | 0.837 | F 90% |
| 88 | 9.27 to 9.41 | 1.36 | 0.33 | 0.833 | F 91% |
| 89 | 9.37 to 9.51 | 1.28 | 0.25 | 0.830 | F 90% |
| 90 | 9.51 to 9.67 | 1.42 | 0.09 | 0.825 | F 96% |
| 91 | 9.76 to 9.91 | 0.70 | 0.24 | 0.817 | F 92% |
| 92 | 9.80 to 9.96 | 1.10 | 0.19 | 0.815 | F 90% |
| 93 | 10.09 to 10.30 | 1.32 | 0.10 | 0.807 | F 95% |
| 94 | 10.28 to 10.47 | 1.38 | 0.13 | 0.799 | F 95% |
| 95 | 10.41 to 10.67 | 1.20 | 0.25 | 0.794 | F 93% |
| 96 | 10.68 to 11.13 | 1.06 | 0.30 | 0.781 | F 92% |
| 97 | 10.87 to 11.37 | 0.89 | 0.24 | 0.772 | F 91% |
| 98 | 11.23 to 11.44 | 0.38 | 0.31 | 0.765 | F 85% |
| 99 | 11.37 to 11.84 | 0.80 | 0.27 | 0.756 | F 92% |
| 100 | 11.82 to 11.93 | 0.17 | 0.11 | 0.747 | F 97% |
| 101 | 11.95 to 12.32 | 0.84 | 0.12 | 0.737 | F 96% |
| 102 | 12.76 to 13.32 | 0.41 | 0.12 | 0.703 | F 93% |
| 103 | 13.28 to 13.77 | 0.46 | 0.12 | 0.689 | F 93% |
| 104 | 13.62 to 14.00 | 0.25 | 0.11 | 0.677 | F 94% |
| 105 | 13.77 to 14.17 | 0.27 | 0.13 | 0.670 | F 94% |
| 106 | 14.07 to 14.51 | 0.29 | 0.14 | 0.660 | F 91% |
| 107 | 14.26 to 14.75 | 0.08 | 0.10 | 0.649 | F 90% |
| 108 | 14.70 to 14.97 | −0.07 | 0.09 | 0.638 | F 87% |
| 109 | 14.95 to 15.40 | 0.12 | 0.13 | 0.626 | F 89% |
| 110 | 15.65 to 16.51 | 0.04 | 0.03 | 0.592 | F 86% |
| 111 | 17.03 to 17.42 | −0.02 | 0.00 | 0.550 | F 80% |

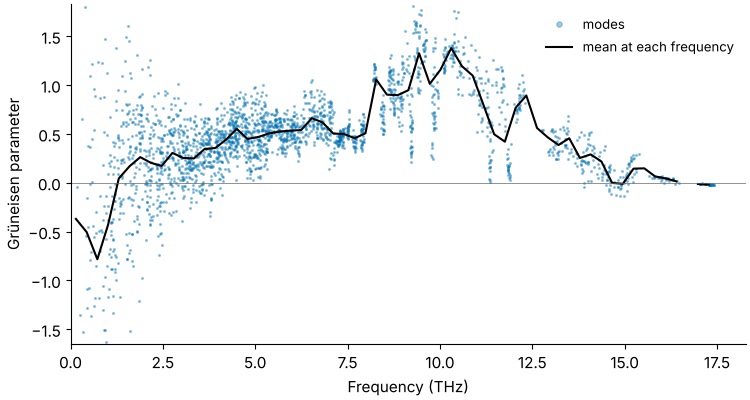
The volume Grüneisen parameters of 2,500 modes of F2 picked at random from the mesh, of which 21 lie outside the plot. A positive one softens as the crystal swells. Modes with a negative one hold 11.6% of the heat capacity at 300 K.

#### Expansion to first order

Warming at a fixed cell builds up a thermal pressure, positive in compression, whose slope with temperature is Σ c·γᵢ/V over the modes, where c is a mode's heat capacity. Letting the cell yield turns that into α = S·Σ c·γ/V. At 300 K, Cv = 2.6987 k per atom and V = 17.192 Å³ per atom, so Cv/V = 2.1673 MPa/K.

| Direction | γ, weighted by heat capacity | Thermal pressure's slope (MPa/K) | α (10⁻⁶/K) |
| --- | --- | --- | --- |
| xx | 0.351 | 0.760 | 0.35 |
| yy | 0.844 | 1.829 | 35.29 |
| zz | 0.123 | 0.267 | 6.67 |
| yz | 0.094 | 0.204 | −19.31 |
| xz | 0.265 | 0.575 | 95.34 |
| xy | 0.077 | 0.167 | −2.62 |

The first three add up to a volume coefficient of 42.3×10⁻⁶/K, and the shears are engineering strains. The tensor's principal values are −44.7, 32.4, 54.6×10⁻⁶/K. Zero-point motion alone swells the static cell by 0.76% in volume. The heat capacity at constant pressure adds T·V·α·C·α, which is 0.0437 k per atom at 300 K.

| T (K) | γ = αBV/Cv | α along a (10⁻⁶/K) | along b | along c | α volume | Volume over the static one (%) | Cp (J/(K mol of atoms)) |
| --- | --- | --- | --- | --- | --- | --- | --- |
| 30 | 0.176 | 9.23 | −4.36 | −7.02 | 2.47 | 0.763 | 3.271 |
| 40 | 0.250 | 12.80 | −5.21 | −7.92 | 5.37 | 0.767 | 5.015 |
| 50 | 0.295 | 15.86 | −5.55 | −8.28 | 8.52 | 0.774 | 6.753 |
| 75 | 0.359 | 21.70 | −5.14 | −7.89 | 16.35 | 0.805 | 10.646 |
| 100 | 0.394 | 25.65 | −4.01 | −6.86 | 23.07 | 0.855 | 13.723 |
| 125 | 0.413 | 28.38 | −2.81 | −5.86 | 28.33 | 0.919 | 16.081 |
| 150 | 0.424 | 30.30 | −1.79 | −5.06 | 32.29 | 0.995 | 17.880 |
| 200 | 0.434 | 32.73 | −0.32 | −4.01 | 37.47 | 1.171 | 20.327 |
| 250 | 0.438 | 34.12 | 0.57 | −3.42 | 40.47 | 1.366 | 21.828 |
| 300 | 0.439 | 34.97 | 1.14 | −3.07 | 42.31 | 1.574 | 22.802 |
| 350 | 0.440 | 35.52 | 1.51 | −2.84 | 43.51 | 1.789 | 23.470 |
| 400 | 0.440 | 35.90 | 1.76 | −2.69 | 44.32 | 2.008 | 23.953 |
| 450 | 0.440 | 36.16 | 1.94 | −2.59 | 44.89 | 2.231 | 24.318 |
| 500 | 0.441 | 36.36 | 2.08 | −2.51 | 45.31 | 2.457 | 24.605 |
| 600 | 0.441 | 36.62 | 2.25 | −2.41 | 45.87 | 2.913 | 25.035 |

Under 30 K the mesh is too coarse for the few modes that count. By 700 K the strain from warming has passed 1.7% in the mean or 3% in one direction, and a theory of first order gives no value.

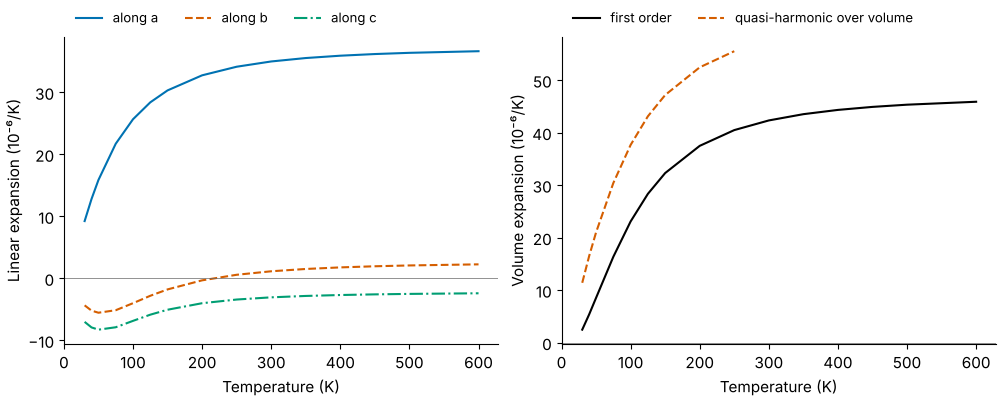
The coefficients of thermal expansion of F2, along the conventional cell's axes to first order (left) and of its volume (right). The first-order curves end before the strain from warming passes 1.7% in the mean or 3% in one direction. The quasi-harmonic curve ends where its least free energy leaves the volumes in the fit, or at 1,000 K.

#### The quasi-harmonic approximation over volume

At each of these volumes the cell's shape and the atoms were relaxed in the static potential, and the phonons were calculated again. Energies are in meV per atom, the static one being measured from the static minimum.

| Change (%) | Volume (Å³/atom) | Static energy | Static pressure (GPa) | Lowest mode (THz) | Mean (THz) | Phonons' free energy at 0 K | 300 K | 600 K | 900 K | In the fit |
| --- | --- | --- | --- | --- | --- | --- | --- | --- | --- | --- |
| 0.0 | 17.192 | 0.00 | 0.000 | 0.17 | 6.286 | 39.00 | −12.53 | −139.14 | −304.91 | yes |
| 1.0 | 17.364 | 0.12 | −0.219 | 0.17 | 6.255 | 38.80 | −13.02 | −140.06 | −306.28 | yes |
| 2.0 | 17.535 | 0.46 | −0.416 | 0.17 | 6.228 | 38.63 | −13.44 | −140.85 | −307.45 | yes |
| 3.5 | 17.793 | −0.14 | −0.268 | 0.16 | 6.241 | 38.72 | −13.74 | −141.53 | −308.49 | no |
| 5.0 | 18.051 | 0.51 | −0.528 | 0.15i | 6.178 | 38.33 | −15.05 | −143.99 | −312.10 | no |
| 7.0 | 18.395 | 1.90 | −0.797 | 0.16 | 6.166 | 38.25 | −14.49 | −142.88 | −310.47 | no |
| 9.5 | 18.825 | 4.58 | −1.159 | 0.14 | 6.099 | 37.83 | −15.51 | −144.80 | −313.32 | no |

The scan's 2 volumes below the static one aren't shown, and the fit uses 2 of them.

Modes that are imaginary or under 0.1 THz are left out of the sums, and take their entropy with them. So the fit uses the longest run of volumes round the static one in which a real lowest mode keeps a third of its frequency, the share that is left out changes by under 0.05%, the cell relaxed, and the results lie on smooth curves.

The static energy is fitted by a third-order Birch–Murnaghan curve, which gives the calculated pressures within 0.01 GPa, and the phonons' free energy by a parabola, which misses it at 300 K by at most 0.042 meV per atom. Their sum F is least at the equilibrium volume. There B = V·∂²F/∂V², α = (∂s/∂V)/B with s the entropy, and Cp = Cv + T·V·B·α².

| T (K) | Volume (Å³/atom) | B (GPa) | α volume (10⁻⁶/K) | The same to first order | Cp (J/(K mol of atoms)) |
| --- | --- | --- | --- | --- | --- |
| 0 | 17.3276 | 22.1 | 0.0 | 0.0 | 0.000 |
| 50 | 17.3353 | 22.1 | 21.0 | 8.5 | 6.777 |
| 75 | 17.3465 | 22.0 | 30.4 | 16.3 | 10.667 |
| 100 | 17.3613 | 21.9 | 37.6 | 23.1 | 13.737 |
| 125 | 17.3790 | 21.8 | 43.1 | 28.3 | 16.084 |
| 150 | 17.3986 | 21.7 | 47.2 | 32.3 | 17.869 |
| 200 | 17.4423 | 21.5 | 52.4 | 37.5 | 20.285 |
| 250 | 17.4894 | 21.3 | 55.5 | 40.5 | 21.754 |

By 300 K the least free energy has left the volumes in the fit, and no value is given.

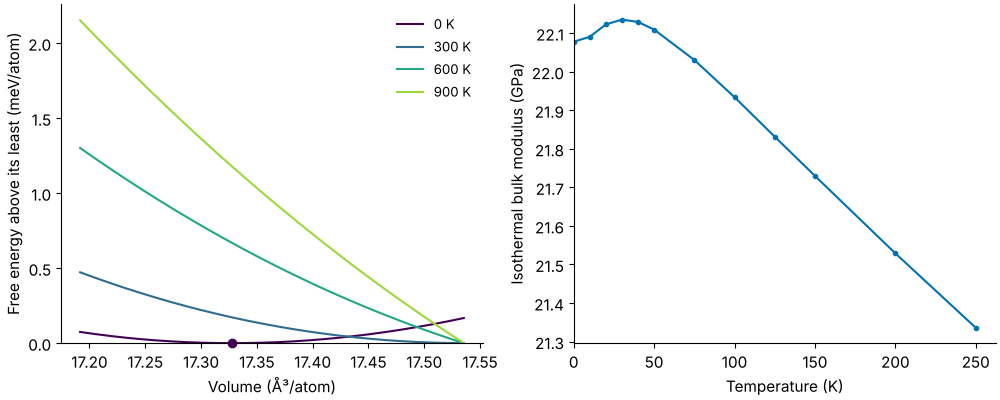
The fitted quasi-harmonic free energy of F2 against volume, each curve measured from its own lowest value, with a dot on each minimum that lies inside the range (left). The bulk modulus is the curvature at the minimum (right). Volumes below the static one aren't shown.

#### Error bars

The first-order calculation was repeated with a supercell of 148 atoms, a mesh of 6×6×6 and strains of ±1.0%. Its lowest mode is 0.49i THz. At 300 K the two runs give the following.

| Run | α along a (10⁻⁶/K) | along b | along c | α volume | γ = αBV/Cv | Static B (GPa) | Cp (J/(K mol of atoms)) | Entropy (J/(K mol of atoms)) |
| --- | --- | --- | --- | --- | --- | --- | --- | --- |
| Main | 34.97 | 1.14 | −3.07 | 42.31 | 0.44 | 22.50 | 22.80 | 31.74 |
| Repeated | 26.60 | 3.13 | 4.07 | 47.95 | 0.50 | 22.57 | 22.91 | 31.58 |

The route over volume ends at 250 K, so the two theories' difference there is carried to 300 K in proportion to the temperature.

| Value | Source | Arithmetic | Change |
| --- | --- | --- | --- |
| Volume expansion, first order (10⁻⁶/K) | supercell, mesh and strain | 47.95 − 42.31 | 5.64 |
| Volume expansion, first order (10⁻⁶/K) | the two theories | (55.50 − 40.47) × 300/250 | 18.04 |
| Grüneisen parameter, αBV/Cv | supercell, mesh and strain | 0.50 − 0.44 | 0.06 |
| Grüneisen parameter, αBV/Cv | the two theories | 18.04 × 0.0104, which is BV/Cv in 10⁶ K | 0.19 |
| Cp (J/(K mol of atoms)) | supercell, mesh and strain | 22.91 − 22.80 | 0.11 |
| Cp (J/(K mol of atoms)) | the expansion's bar | 2 × 18.90/131.65 × 0.36, which is Cp − Cv; 131.65 is the sum of the principal expansions without their signs | 0.10 |
| Vibrational entropy (J/(K mol of atoms)) | supercell, mesh and strain | 31.58 − 31.74 | −0.16 |
| Static bulk modulus (GPa) | supercell, mesh and strain | 22.57 − 22.50 | 0.07 |

A value's bar is the root of the sum of the squares of its changes, and at least one in the last place that is printed.

### The polymorph's values

| At 300 K | Value | Error bar | The bar covers |
| --- | --- | --- | --- |
| Volume expansion, first order (10⁻⁶/K) | 42.3 | ±18.9 | supercell, mesh and strain; the two theories |
| Grüneisen parameter, αBV/Cv | 0.44 | ±0.20 | supercell, mesh and strain; the two theories |
| Cp (J/(K mol of atoms)) | 22.80 | ±0.15 | supercell, mesh and strain; the expansion's bar |
| Vibrational entropy (J/(K mol of atoms)) | 31.74 | ±0.16 | supercell, mesh and strain |
| Static bulk modulus (GPa) | 22.5 | ±0.1 | supercell, mesh and strain |
| Cp (J/(g K)) | 0.420 | ±0.003 | supercell, mesh and strain; the expansion's bar |
| Debye temperature of the hot limit, from the mean square frequency (K) | 458 | not calculated | nothing |

The linear expansion of F2 at 300 K, to first order and in 10⁻⁶/K, is:

| Run | Along a | Along b | Along c | Least principal value | Middle | Greatest |
| --- | --- | --- | --- | --- | --- | --- |
| Main | 35.0 | 1.1 | −3.1 | −44.7 | 32.4 | 54.6 |
| Repeated with other settings | 26.6 | 3.1 | 4.1 | −64.4 | 23.2 | 89.2 |

As a test, six supercells were drawn from the harmonic phonons' own distribution of displacements, with zero-point motion. This is the rms force that the harmonic constants miss in them, as a share of the whole, at the first of 100, 300 and 600 K where it passes 40%. A large share need not shift an element's mean frequency much.

| T (K) | All atoms of F2 | F | Ge | Np |
| --- | --- | --- | --- | --- |
| 300 | 46% | 45% | 55% | 42% |

No bar covers anharmonicity beyond the quasi-harmonic level or the functional's error. Even at 100 K the two routes give 23.1 and 37.6 × 10⁻⁶/K for F2, so their difference may be partly numerical. For these phonons DFT's structure of F2 was relaxed afresh in PET-OMat, which changed it by 11.0% in volume and up to 0.62 Å in an atom's place. The phonons are those of the result, which can differ from the search's structure too. The potential has no spins, so magnetic order, its heat capacity and its coupling to the lattice are left out. In F2 46% of the rms force at 300 K isn't harmonic, so its values at that temperature and above are rough. No separate long-range electric term is added to the phonons, so the splitting of longitudinal from transverse optical modes is missing at Γ and rough near it. Values above room temperature assume that the phase survives.

## Thermal conductivity of the lattice of polymorph F2

The potential here is PET-OMat (pet-omat-s v1.0.0), an open one that learned PBE and covers these elements. It has no spin–orbit coupling, and no bar covers that. Np is given a mass of 237.05, and the heat and damage of radioactive decay are left out.

Phonons carry heat in two ways. Each mode travels as a particle until it is scattered, which gives κ = Σ c·v·v·τ/V from its heat capacity c, group velocity v and lifetime τ. Where branches lie closer together than their widths, heat also passes between them like a wave. That second part, the coherence, comes from the terms of the Green–Kubo formula that join two different branches at one wave vector, each weighted by a Lorentzian of their difference in frequency with the sum of their widths. It is negligible in simple crystals, but its share grows with temperature, and it can dominate in large or soft cells. Both need the modes' widths, and so the cubic part of the energy.

Polymorph F2's values are those of ordering F2-1 (P1, 37 atoms) alone. It stands for 100% of the weight at 300 K, which is its own and that of any other orderings that weren't calculated and are assigned to it. It is periodic, so disorder among the sites isn't included.

### Polymorph F2

The structure (37 atoms in the primitive cell) is at rest in the potential, and its harmonic constants come from a supercell of 333 atoms.

#### How anharmonic it is

Six supercells were drawn at each temperature from the harmonic phonons' own distribution of displacements, with zero-point motion and without modes under 0.3 THz. The measure is the rms of the force that the harmonic constants miss, over the rms of the whole force. Perturbation theory is taken here to be rough where that passes 0.4.

| T (K) | All atoms | F | Ge | Np |
| --- | --- | --- | --- | --- |
| 100 | 0.292 | 0.273 | 0.374 | 0.268 |
| 300 | 0.463 | 0.450 | 0.549 | 0.418 |
| 600 | 0.580 | 0.578 | 0.628 | 0.561 |

#### Third-order force constants

Each atom of the primitive cell was moved by ±0.03 Å along each axis, together with each atom within 5.74 Å of it, in a supercell of 111 atoms. That took 61,884 supercells. From the force F on a third atom, Φ = −[F(+,+) − F(+,−) − F(−,+) + F(−,−)]/(4h²), where h is the step. The constants were kept for the 43,885 ordered sets of three atoms, the first in the primitive cell, that all lie within that range of one another. They should not depend on the order of the three, and averaging over the orders changed them by 1.24%. They should also sum to zero over any one atom, since moving the whole crystal costs nothing. The cut-off breaks that rule slightly, and restoring it changed them by 2.11%.

#### Widths

A mode decays into two others, or merges with one, at a rate given by the golden rule, and its width is that rate over 2π. The sum runs over a mesh of 125 wave vectors, of which 63 are distinct, with tetrahedra for the conservation of energy. Natural isotopes add a width that doesn't depend on temperature. Widths here are full widths in THz, and a lifetime is τ = 1/(2π × width). These are the optical modes at Γ. The rule fails for a mode that is wider than its frequency, and overstates the isotopes' width in a flat branch. No separate long-range electric term is added to the phonons, so the splitting of longitudinal from transverse optical modes is missing at Γ and rough near it.

| Mode | THz | Width at 100 K | 300 K | 600 K | From isotopes | Lifetime at 300 K (ps) |
| --- | --- | --- | --- | --- | --- | --- |
| 4 | 0.58 | 0.0837 | 0.2689 | 0.5421 | 0.0000 | 0.592 |
| 5 | 0.87 | 0.0459 | 0.1545 | 0.3131 | 0.0000 | 1.03 |
| 6 | 1.02 | 0.1545 | 0.5103 | overdamped | 0.0000 | 0.312 |
| 7 | 1.19 | 0.0822 | 0.2704 | 0.5470 | 0.0002 | 0.588 |
| 8 | 1.28 | 0.1625 | 0.5305 | 1.0715 | 0.0001 | 0.300 |
| 9 | 1.55 | 0.1527 | 0.4879 | 0.9829 | 0.0001 | 0.326 |
| 10 | 1.58 | 0.1142 | 0.3769 | 0.7620 | 0.0001 | 0.422 |
| 11 | 1.70 | 0.1401 | 0.4692 | 0.9515 | 0.0002 | 0.339 |
| 12 | 1.82 | 0.2121 | 0.6998 | 1.4152 | 0.0004 | 0.227 |
| 13 | 1.86 | 0.1554 | 0.5203 | 1.0551 | 0.0007 | 0.305 |
| 14 | 2.04 | 0.1594 | 0.5185 | 1.0472 | 0.0001 | 0.307 |
| 15 | 2.20 | 0.1766 | 0.6004 | 1.2192 | 0.0001 | 0.265 |
| 16 | 2.30 | 0.1801 | 0.5865 | 1.1852 | 0.0001 | 0.271 |
| 17 | 2.36 | 0.1345 | 0.4518 | 0.9160 | 0.0001 | 0.352 |
| 18 | 2.37 | 0.2323 | 0.7706 | 1.5590 | 0.0002 | 0.206 |
| 19 | 2.53 | 0.1183 | 0.3918 | 0.7939 | 0.0001 | 0.406 |
| 20 | 2.61 | 0.2323 | 0.7475 | 1.5086 | 0.0004 | 0.213 |
| 21 | 2.67 | 0.1281 | 0.4212 | 0.8524 | 0.0001 | 0.378 |
| 22 | 2.84 | 0.1803 | 0.5836 | 1.1792 | 0.0000 | 0.273 |
| 23 | 2.93 | 0.1901 | 0.6129 | 1.2377 | 0.0003 | 0.260 |
| 24 | 3.00 | 0.1783 | 0.5708 | 1.1531 | 0.0003 | 0.279 |
| 25 | 3.11 | 0.1306 | 0.4328 | 0.8777 | 0.0001 | 0.368 |
| 26 | 3.14 | 0.2259 | 0.7226 | 1.4591 | 0.0002 | 0.220 |
| 27 | 3.17 | 0.2131 | 0.6837 | 1.3807 | 0.0002 | 0.233 |
| 28 | 3.19 | 0.1385 | 0.4541 | 0.9194 | 0.0003 | 0.350 |
| 29 | 3.31 | 0.2140 | 0.6670 | 1.3418 | 0.0002 | 0.239 |
| 30 | 3.38 | 0.2001 | 0.6405 | 1.2929 | 0.0001 | 0.248 |
| 31 | 3.54 | 0.1581 | 0.5061 | 1.0226 | 0.0004 | 0.314 |
| 32 | 3.58 | 0.1865 | 0.5941 | 1.1995 | 0.0002 | 0.268 |
| 33 | 3.66 | 0.1272 | 0.4066 | 0.8213 | 0.0001 | 0.391 |
| 34 | 3.79 | 0.1608 | 0.5152 | 1.0415 | 0.0002 | 0.309 |
| 35 | 3.87 | 0.2313 | 0.7231 | 1.4567 | 0.0001 | 0.220 |
| 36 | 3.89 | 0.1468 | 0.4749 | 0.9612 | 0.0002 | 0.335 |
| 37 | 3.96 | 0.2016 | 0.6508 | 1.3158 | 0.0010 | 0.244 |
| 38 | 3.99 | 0.2319 | 0.7260 | 1.4651 | 0.0002 | 0.219 |
| 39 | 4.07 | 0.2171 | 0.6865 | 1.3843 | 0.0002 | 0.232 |
| 40 | 4.14 | 0.2319 | 0.7229 | 1.4558 | 0.0002 | 0.220 |
| 41 | 4.23 | 0.1374 | 0.4415 | 0.8950 | 0.0003 | 0.360 |
| 42 | 4.35 | 0.1757 | 0.5629 | 1.1392 | 0.0007 | 0.282 |
| 43 | 4.37 | 0.1852 | 0.5922 | 1.1979 | 0.0010 | 0.268 |
| 44 | 4.41 | 0.1775 | 0.5651 | 1.1425 | 0.0009 | 0.281 |
| 45 | 4.52 | 0.2137 | 0.6577 | 1.3245 | 0.0009 | 0.242 |
| 46 | 4.66 | 0.1526 | 0.4982 | 1.0116 | 0.0006 | 0.319 |
| 47 | 4.68 | 0.1762 | 0.5630 | 1.1383 | 0.0009 | 0.282 |
| 48 | 4.73 | 0.1778 | 0.5646 | 1.1420 | 0.0009 | 0.281 |
| 49 | 4.84 | 0.1885 | 0.5907 | 1.1913 | 0.0005 | 0.269 |
| 50 | 5.00 | 0.2105 | 0.6613 | 1.3355 | 0.0012 | 0.240 |
| 51 | 5.06 | 0.2011 | 0.6379 | 1.2902 | 0.0003 | 0.249 |
| 52 | 5.12 | 0.3384 | 1.0621 | 2.1433 | 0.0024 | 0.150 |
| 53 | 5.19 | 0.1940 | 0.6154 | 1.2446 | 0.0009 | 0.258 |
| 54 | 5.25 | 0.2287 | 0.6978 | 1.4044 | 0.0006 | 0.228 |
| 55 | 5.30 | 0.1826 | 0.5666 | 1.1438 | 0.0002 | 0.281 |
| 56 | 5.40 | 0.2307 | 0.7307 | 1.4769 | 0.0002 | 0.218 |
| 57 | 5.49 | 0.2538 | 0.8246 | 1.6704 | 0.0003 | 0.193 |
| 58 | 5.55 | 0.1488 | 0.4560 | 0.9189 | 0.0003 | 0.349 |
| 59 | 5.70 | 0.1820 | 0.5665 | 1.1444 | 0.0002 | 0.281 |
| 60 | 5.77 | 0.1529 | 0.4779 | 0.9651 | 0.0006 | 0.333 |
| 61 | 5.85 | 0.1321 | 0.4171 | 0.8441 | 0.0008 | 0.381 |
| 62 | 6.01 | 0.1964 | 0.6182 | 1.2491 | 0.0003 | 0.257 |
| 63 | 6.08 | 0.2290 | 0.7038 | 1.4190 | 0.0009 | 0.226 |
| 64 | 6.11 | 0.2693 | 0.8192 | 1.6475 | 0.0007 | 0.194 |
| 65 | 6.17 | 0.2750 | 0.8387 | 1.6876 | 0.0007 | 0.190 |
| 66 | 6.42 | 0.2770 | 0.8095 | 1.6214 | 0.0003 | 0.197 |
| 67 | 6.53 | 0.2095 | 0.6229 | 1.2506 | 0.0002 | 0.255 |
| 68 | 6.61 | 0.1942 | 0.5858 | 1.1783 | 0.0004 | 0.272 |
| 69 | 6.66 | 0.3929 | 1.1339 | 2.2665 | 0.0005 | 0.140 |
| 70 | 6.87 | 0.1826 | 0.5596 | 1.1286 | 0.0001 | 0.284 |
| 71 | 6.95 | 0.2092 | 0.6256 | 1.2580 | 0.0002 | 0.254 |
| 72 | 7.00 | 0.3189 | 0.9156 | 1.8300 | 0.0005 | 0.174 |
| 73 | 7.13 | 0.3987 | 1.1580 | 2.3160 | 0.0001 | 0.137 |
| 74 | 7.25 | 0.1924 | 0.5698 | 1.1449 | 0.0017 | 0.278 |
| 75 | 7.36 | 0.1612 | 0.4738 | 0.9504 | 0.0015 | 0.335 |
| 76 | 7.52 | 0.2726 | 0.7923 | 1.5858 | 0.0009 | 0.201 |
| 77 | 7.70 | 0.2419 | 0.7165 | 1.4397 | 0.0006 | 0.222 |
| 78 | 7.86 | 0.2920 | 0.8327 | 1.6641 | 0.0109 | 0.189 |
| 79 | 7.88 | 0.2254 | 0.6440 | 1.2875 | 0.0032 | 0.246 |
| 80 | 8.18 | 0.2988 | 0.8711 | 1.7446 | 0.0000 | 0.183 |
| 81 | 8.49 | 0.2089 | 0.5958 | 1.1913 | 0.0000 | 0.267 |
| 82 | 8.61 | 0.2809 | 0.7901 | 1.5776 | 0.0000 | 0.201 |
| 83 | 8.75 | 0.3639 | 0.9927 | 1.9716 | 0.0004 | 0.160 |
| 84 | 8.86 | 0.3532 | 0.9633 | 1.9171 | 0.0001 | 0.165 |
| 85 | 8.94 | 0.2816 | 0.7998 | 1.5980 | 0.0000 | 0.199 |
| 86 | 9.05 | 0.2987 | 0.8657 | 1.7351 | 0.0000 | 0.184 |
| 87 | 9.23 | 0.2939 | 0.8212 | 1.6403 | 0.0012 | 0.194 |
| 88 | 9.32 | 0.3416 | 0.9926 | 1.9915 | 0.0010 | 0.160 |
| 89 | 9.37 | 0.2475 | 0.7050 | 1.4139 | 0.0005 | 0.226 |
| 90 | 9.57 | 0.2609 | 0.7523 | 1.5059 | 0.0000 | 0.212 |
| 91 | 9.78 | 0.3146 | 0.8296 | 1.6426 | 0.0003 | 0.192 |
| 92 | 9.84 | 0.2743 | 0.7474 | 1.4892 | 0.0105 | 0.210 |
| 93 | 10.10 | 0.3164 | 0.8395 | 1.6632 | 0.0000 | 0.190 |
| 94 | 10.39 | 0.3268 | 0.8739 | 1.7327 | 0.0001 | 0.182 |
| 95 | 10.48 | 0.4615 | 1.2152 | 2.4028 | 0.0014 | 0.131 |
| 96 | 10.68 | 0.3926 | 1.0191 | 2.0133 | 0.0000 | 0.156 |
| 97 | 11.04 | 0.3250 | 0.8211 | 1.6149 | 0.0011 | 0.194 |
| 98 | 11.31 | 0.3334 | 0.8579 | 1.6962 | 0.0019 | 0.185 |
| 99 | 11.40 | 0.3435 | 0.8856 | 1.7490 | 0.0046 | 0.179 |
| 100 | 11.86 | 0.1863 | 0.4191 | 0.8078 | 0.0000 | 0.380 |
| 101 | 12.21 | 0.4011 | 0.9339 | 1.8114 | 0.0000 | 0.170 |
| 102 | 13.31 | 0.3069 | 0.6906 | 1.3306 | 0.0000 | 0.230 |
| 103 | 13.45 | 0.3458 | 0.7798 | 1.5024 | 0.0015 | 0.204 |
| 104 | 13.95 | 0.3791 | 0.8073 | 1.5403 | 0.0001 | 0.197 |
| 105 | 14.08 | 0.4083 | 0.8782 | 1.6774 | 0.0004 | 0.181 |
| 106 | 14.36 | 0.3807 | 0.7875 | 1.4948 | 0.0007 | 0.202 |
| 107 | 14.60 | 0.2991 | 0.6187 | 1.1730 | 0.0004 | 0.257 |
| 108 | 14.88 | 0.1500 | 0.3194 | 0.6084 | 0.0001 | 0.498 |
| 109 | 15.03 | 0.2590 | 0.5238 | 0.9887 | 0.0007 | 0.303 |
| 110 | 16.23 | 0.3453 | 0.6517 | 1.2121 | 0.0010 | 0.244 |
| 111 | 17.05 | 0.1017 | 0.2139 | 0.4051 | 0.0114 | 0.706 |

Over the whole mesh at 300 K, with the branches numbered by frequency and the means weighted by heat capacity:

| Branch | Mean THz | Heat capacity (kJ/(m³ K)) | Mean speed (km/s) | Mean width (THz) | Particle conductivity (mW/(m K)) |
| --- | --- | --- | --- | --- | --- |
| 1 | 0.54 | 21.5 | 0.701 | 0.1788 | 5.7 |
| 2 | 0.71 | 21.5 | 0.761 | 0.1773 | 8.8 |
| 3 | 0.87 | 21.5 | 0.718 | 0.2207 | 4.6 |
| 4 | 1.01 | 21.7 | 0.807 | 0.2537 | 4.9 |
| 5 | 1.15 | 21.6 | 0.684 | 0.2913 | 2.7 |
| 6 | 1.27 | 21.6 | 0.730 | 0.3465 | 2.9 |
| 7 | 1.38 | 21.6 | 0.703 | 0.3419 | 2.8 |
| 8 | 1.49 | 21.6 | 0.580 | 0.3747 | 1.8 |
| 9 | 1.61 | 21.6 | 0.598 | 0.4045 | 1.4 |
| 10 | 1.71 | 21.6 | 0.427 | 0.4274 | 0.7 |
| 11 | 1.82 | 21.6 | 0.435 | 0.4696 | 0.6 |
| 12 | 1.92 | 21.5 | 0.414 | 0.4900 | 0.5 |
| 13 | 2.02 | 21.5 | 0.426 | 0.4958 | 0.5 |
| 14 | 2.10 | 21.5 | 0.421 | 0.4901 | 0.6 |
| 15 | 2.18 | 21.5 | 0.455 | 0.4899 | 0.7 |
| 16 | 2.28 | 21.5 | 0.564 | 0.4858 | 1.2 |
| 17 | 2.37 | 21.4 | 0.423 | 0.4969 | 0.5 |
| 18 | 2.45 | 21.4 | 0.370 | 0.5435 | 0.3 |
| 19 | 2.53 | 21.4 | 0.358 | 0.5361 | 0.3 |
| 20 | 2.63 | 21.4 | 0.291 | 0.5488 | 0.2 |
| 21 | 2.70 | 21.4 | 0.352 | 0.4978 | 0.3 |
| 22 | 2.77 | 21.4 | 0.331 | 0.4845 | 0.3 |
| 23 | 2.87 | 21.3 | 0.395 | 0.4991 | 0.4 |
| 24 | 2.95 | 21.3 | 0.334 | 0.5463 | 0.3 |
| 25 | 3.02 | 21.3 | 0.339 | 0.5471 | 0.3 |
| 26 | 3.08 | 21.3 | 0.356 | 0.6307 | 0.3 |
| 27 | 3.15 | 21.3 | 0.300 | 0.6194 | 0.2 |
| 28 | 3.23 | 21.2 | 0.347 | 0.6482 | 0.3 |
| 29 | 3.31 | 21.2 | 0.356 | 0.5786 | 0.3 |
| 30 | 3.41 | 21.2 | 0.325 | 0.6160 | 0.2 |
| 31 | 3.50 | 21.1 | 0.318 | 0.5738 | 0.2 |
| 32 | 3.57 | 21.1 | 0.306 | 0.5938 | 0.2 |
| 33 | 3.64 | 21.1 | 0.297 | 0.5798 | 0.2 |
| 34 | 3.73 | 21.1 | 0.290 | 0.5710 | 0.2 |
| 35 | 3.79 | 21.1 | 0.292 | 0.6046 | 0.2 |
| 36 | 3.89 | 21.0 | 0.250 | 0.5820 | 0.1 |
| 37 | 3.97 | 21.0 | 0.240 | 0.6347 | 0.1 |
| 38 | 4.03 | 21.0 | 0.233 | 0.6161 | 0.1 |
| 39 | 4.11 | 20.9 | 0.305 | 0.6177 | 0.2 |
| 40 | 4.20 | 20.9 | 0.333 | 0.6190 | 0.2 |
| 41 | 4.29 | 20.9 | 0.335 | 0.5843 | 0.2 |
| 42 | 4.37 | 20.8 | 0.247 | 0.5945 | 0.1 |
| 43 | 4.44 | 20.8 | 0.270 | 0.6082 | 0.2 |
| 44 | 4.50 | 20.8 | 0.270 | 0.6397 | 0.2 |
| 45 | 4.57 | 20.8 | 0.277 | 0.6342 | 0.2 |
| 46 | 4.66 | 20.7 | 0.268 | 0.6014 | 0.2 |
| 47 | 4.73 | 20.7 | 0.238 | 0.5863 | 0.1 |
| 48 | 4.80 | 20.7 | 0.238 | 0.6217 | 0.1 |
| 49 | 4.88 | 20.6 | 0.299 | 0.6294 | 0.2 |
| 50 | 4.97 | 20.6 | 0.268 | 0.7108 | 0.1 |
| 51 | 5.05 | 20.6 | 0.257 | 0.6727 | 0.1 |
| 52 | 5.13 | 20.5 | 0.277 | 0.6723 | 0.1 |
| 53 | 5.19 | 20.5 | 0.253 | 0.6404 | 0.1 |
| 54 | 5.26 | 20.5 | 0.273 | 0.6467 | 0.2 |
| 55 | 5.34 | 20.4 | 0.267 | 0.6652 | 0.1 |
| 56 | 5.43 | 20.4 | 0.296 | 0.6434 | 0.2 |
| 57 | 5.53 | 20.3 | 0.248 | 0.6895 | 0.1 |
| 58 | 5.60 | 20.3 | 0.225 | 0.6593 | 0.1 |
| 59 | 5.68 | 20.3 | 0.228 | 0.6422 | 0.1 |
| 60 | 5.76 | 20.2 | 0.244 | 0.5548 | 0.1 |
| 61 | 5.85 | 20.2 | 0.194 | 0.5432 | 0.1 |
| 62 | 5.97 | 20.1 | 0.272 | 0.6417 | 0.1 |
| 63 | 6.05 | 20.1 | 0.259 | 0.7148 | 0.1 |
| 64 | 6.14 | 20.0 | 0.228 | 0.7207 | 0.1 |
| 65 | 6.24 | 20.0 | 0.321 | 0.7738 | 0.2 |
| 66 | 6.37 | 19.9 | 0.331 | 0.7525 | 0.2 |
| 67 | 6.50 | 19.8 | 0.269 | 0.6728 | 0.1 |
| 68 | 6.59 | 19.8 | 0.195 | 0.6827 | 0.1 |
| 69 | 6.69 | 19.7 | 0.189 | 0.8740 | 0.1 |
| 70 | 6.80 | 19.7 | 0.288 | 0.6812 | 0.2 |
| 71 | 6.90 | 19.6 | 0.330 | 0.7518 | 0.2 |
| 72 | 7.02 | 19.6 | 0.228 | 0.7791 | 0.1 |
| 73 | 7.16 | 19.5 | 0.194 | 0.9611 | 0.0 |
| 74 | 7.28 | 19.4 | 0.169 | 0.6119 | 0.1 |
| 75 | 7.37 | 19.4 | 0.137 | 0.6838 | 0.0 |
| 76 | 7.51 | 19.3 | 0.176 | 0.6821 | 0.1 |
| 77 | 7.67 | 19.2 | 0.226 | 0.6630 | 0.1 |
| 78 | 7.86 | 19.1 | 0.148 | 0.9541 | 0.0 |
| 79 | 7.92 | 19.0 | 0.132 | 0.7596 | 0.0 |
| 80 | 8.22 | 18.8 | 0.141 | 0.7683 | 0.0 |
| 81 | 8.45 | 18.7 | 0.195 | 0.7301 | 0.1 |
| 82 | 8.64 | 18.6 | 0.157 | 0.8033 | 0.0 |
| 83 | 8.73 | 18.5 | 0.189 | 0.8401 | 0.0 |
| 84 | 8.86 | 18.4 | 0.175 | 0.7192 | 0.1 |
| 85 | 8.97 | 18.3 | 0.155 | 0.8304 | 0.0 |
| 86 | 9.12 | 18.2 | 0.221 | 0.7998 | 0.1 |
| 87 | 9.22 | 18.2 | 0.141 | 0.9526 | 0.0 |
| 88 | 9.34 | 18.1 | 0.222 | 0.8443 | 0.1 |
| 89 | 9.45 | 18.0 | 0.201 | 0.9017 | 0.1 |
| 90 | 9.59 | 17.9 | 0.235 | 0.7588 | 0.1 |
| 91 | 9.83 | 17.7 | 0.196 | 0.7731 | 0.1 |
| 92 | 9.89 | 17.7 | 0.232 | 0.8862 | 0.1 |
| 93 | 10.14 | 17.5 | 0.286 | 0.8286 | 0.1 |
| 94 | 10.36 | 17.4 | 0.270 | 0.9329 | 0.1 |
| 95 | 10.52 | 17.2 | 0.397 | 1.0634 | 0.2 |
| 96 | 10.89 | 17.0 | 0.689 | 1.0220 | 0.5 |
| 97 | 11.15 | 16.8 | 0.592 | 0.9398 | 0.4 |
| 98 | 11.35 | 16.6 | 0.225 | 0.9680 | 0.1 |
| 99 | 11.61 | 16.4 | 0.733 | 0.9630 | 0.6 |
| 100 | 11.86 | 16.2 | 0.187 | 0.5236 | 0.1 |
| 101 | 12.14 | 16.0 | 0.558 | 0.9519 | 0.4 |
| 102 | 13.07 | 15.3 | 0.884 | 0.8037 | 1.0 |
| 103 | 13.47 | 14.9 | 0.764 | 0.8631 | 0.6 |
| 104 | 13.79 | 14.7 | 0.604 | 0.7052 | 0.5 |
| 105 | 13.98 | 14.5 | 0.658 | 0.7396 | 0.6 |
| 106 | 14.26 | 14.3 | 0.700 | 0.7661 | 0.6 |
| 107 | 14.53 | 14.1 | 0.744 | 0.6153 | 0.9 |
| 108 | 14.83 | 13.9 | 0.387 | 0.4311 | 0.3 |
| 109 | 15.15 | 13.6 | 0.731 | 0.6047 | 0.7 |
| 110 | 16.08 | 12.9 | 1.128 | 0.5529 | 1.8 |
| 111 | 17.24 | 11.9 | 0.557 | 0.2559 | 1.0 |

The heat capacity comes to 2.17 MJ/(m³ K), and the last column to 0.0625 W/(m K). The mean mode moves at 0.36 km/s and has a width of 0.63 THz, against a mean spacing between branches of 17.42/111 = 0.16 THz. Weighted by the particle conductivity, the median speed is 0.95 km/s, the median lifetime 0.54 ps and the median mean free path 0.48 nm.

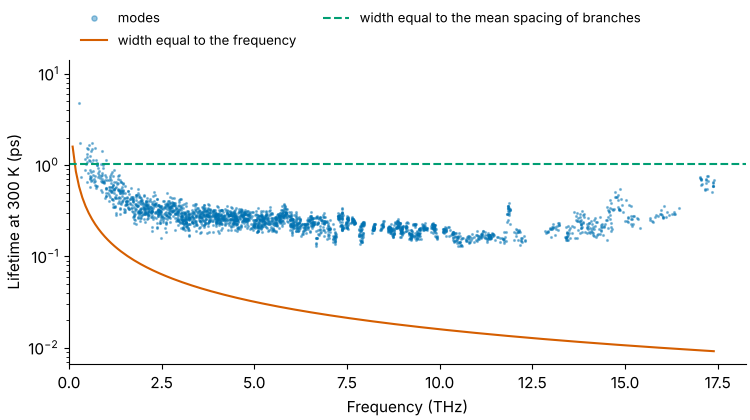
The lifetimes at 300 K of 2,500 modes of F2, picked at random from the mesh's distinct wave vectors. Modes below the dashed line overlap their neighbours, as do some above it where branches crowd. Below the solid line a mode would hardly oscillate, and none of those drawn lies there.

#### The conductivity

Conductivities are in W/(m K). x, y and z are the Cartesian axes in which the conventional cell's unit vectors are a = (−0.051, 0.999, 0.015), b = (−1.000, 0.014, −0.008), c = (−0.113, −0.049, 0.992).

| T (K) | xx | yy | zz | yz | xz | xy | Mean as particles | Mean between branches | Mean in total | Width ÷ frequency, capped at 100%, mean by heat capacity |
| --- | --- | --- | --- | --- | --- | --- | --- | --- | --- | --- |
| 50 | 0.553 | 0.429 | 0.323 | 0.092 | −0.016 | −0.018 | 0.314 | 0.121 | 0.435 | 2.8% |
| 100 | 0.509 | 0.451 | 0.326 | 0.059 | −0.004 | −0.010 | 0.158 | 0.271 | 0.429 | 5.3% |
| 150 | 0.528 | 0.505 | 0.361 | 0.053 | 0.000 | −0.007 | 0.110 | 0.355 | 0.465 | 7.6% |
| 200 | 0.545 | 0.545 | 0.389 | 0.051 | 0.002 | −0.005 | 0.087 | 0.406 | 0.493 | 9.8% |
| 300 | 0.561 | 0.588 | 0.425 | 0.045 | 0.004 | −0.002 | 0.063 | 0.462 | 0.525 | 14.3% |
| 400 | 0.564 | 0.610 | 0.445 | 0.039 | 0.006 | −0.001 | 0.049 | 0.491 | 0.540 | 18.8% |
| 500 | 0.563 | 0.621 | 0.459 | 0.032 | 0.007 | 0.000 | 0.040 | 0.508 | 0.548 | 23.4% |
| 600 | 0.561 | 0.629 | 0.469 | 0.027 | 0.009 | 0.002 | 0.034 | 0.519 | 0.553 | 27.9% |
| 750 | 0.556 | 0.635 | 0.479 | 0.019 | 0.011 | 0.004 | 0.027 | 0.530 | 0.557 | 34.7% |
| 900 | 0.551 | 0.639 | 0.486 | 0.012 | 0.013 | 0.006 | 0.023 | 0.536 | 0.559 | 41.4% |

At 300 K the principal values are 0.413, 0.561 and 0.600, and the terms between branches give 88% of the mean. From 300 to 600 K the mean goes as T to the power 0.08, where particles with a classical heat capacity would give −1. The value at 50 K hangs on few modes, and is the least sure.

With the heat capacity C, the mean conductivity gives the diffusivity κ/C, which sets how fast a change of temperature spreads, and the effusivity √(κC), which sets how much heat a surface takes up.

| T (K) | κ (W/(m K)) | C (MJ/(m³ K)) | Diffusivity (mm²/s) | Effusivity (W √s/(m² K)) |
| --- | --- | --- | --- | --- |
| 100 | 0.429 | 1.32 | 0.325 | 750 |
| 300 | 0.525 | 2.17 | 0.242 | 1070 |
| 600 | 0.553 | 2.34 | 0.236 | 1140 |

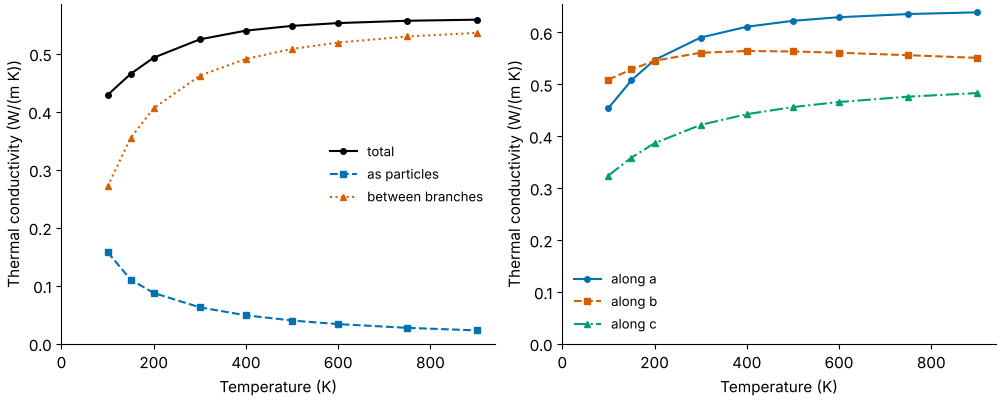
The lattice's thermal conductivity of F2, from the first run (on a mesh, with Lorentzian lines), as the mean over directions with its two parts (left), and in total along the conventional cell's axes (right).

#### Which phonons carry it

| Frequency (THz) | Particle conductivity at 300 K (mW/(m K)) |
| --- | --- |
| 0.00 to 0.87 | 18.2 |
| 0.87 to 1.74 | 17.9 |
| 1.74 to 2.61 | 5.5 |
| 2.61 to 3.48 | 3.1 |
| 3.48 to 4.35 | 2.1 |
| 4.35 to 5.22 | 1.8 |
| 5.22 to 6.09 | 1.3 |
| 6.09 to 6.96 | 1.1 |
| 6.96 to 7.83 | 0.4 |
| 7.83 to 8.70 | 0.2 |
| 8.70 to 9.57 | 0.4 |
| 9.57 to 10.44 | 0.4 |
| 10.44 to 11.31 | 1.1 |
| 11.31 to 12.18 | 1.1 |
| 12.18 to 13.05 | 0.7 |
| 13.05 to 13.92 | 1.8 |
| 13.92 to 14.79 | 1.9 |
| 14.79 to 15.66 | 0.9 |
| 15.66 to 16.53 | 1.8 |
| 16.53 to 17.40 | 1.0 |

| Mean free path up to (nm) | Share of the particle conductivity |
| --- | --- |
| 0.030 | 0.3% |
| 0.060 | 3.2% |
| 0.12 | 14.9% |
| 0.24 | 32.8% |
| 0.48 | 50.4% |
| 0.96 | 67.3% |
| 1.9 | 83.4% |
| 3.9 | 92.5% |
| 7.7 | 96.8% |

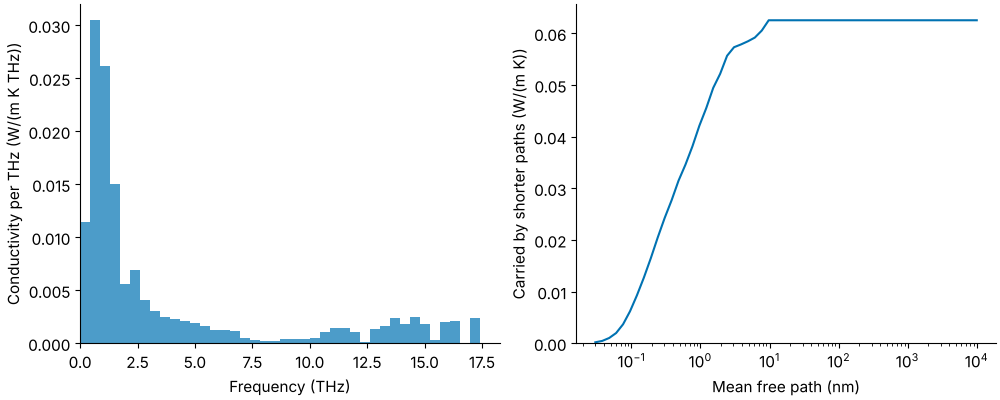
Which phonons of F2 carry the particle part of the conductivity at 300 K, by frequency (left) and accumulated over mean free path (right). Half of it comes from under 1.4 THz, and half from paths shorter than 0.48 nm.

Walls a distance L apart add a rate of about v/L to each mode. This is the mean conductivity with them, taking the terms between branches as unchanged, beside that of an isotopically pure crystal.

| T (K) | Large crystal | L = 10 nm | L = 30 nm | L = 100 nm | L = 1,000 nm | No isotopes |
| --- | --- | --- | --- | --- | --- | --- |
| 100 | 0.429 | 0.391 | 0.411 | 0.422 | 0.428 | 0.429 |
| 300 | 0.525 | 0.519 | 0.522 | 0.524 | 0.525 | 0.525 |
| 600 | 0.553 | 0.551 | 0.552 | 0.553 | 0.553 | 0.553 |

#### Convergence

At 300 K, as means over directions in W/(m K):

| Run | Wave vectors | Range of the constants (Å) | As particles | Between branches | Total |
| --- | --- | --- | --- | --- | --- |
| Main | 125 | 5.74 | 0.063 | 0.462 | 0.525 |
| Coarser mesh | 48 | 5.74 | 0.052 | 0.460 | 0.512 |
| Coarser mesh and shorter range | 48 | 4.71 | 0.045 | 0.462 | 0.507 |

The runs' differences give an error bar on the mean at 300 K. Where the finer mesh gives more, what a mesh misses is taken to go as its spacing.

| Source | Arithmetic | Change (W/(m K)) |
| --- | --- | --- |
| Mesh, carried on to an endless one | (0.525 − 0.512)/(∛(125/48) − 1) | 0.035 |
| Range of the constants | 0.507 − 0.512 | −0.005 |

The root of the sum of their squares is 0.035 W/(m K).

A finite mesh misses the longest sound waves, and relaxation times treat collisions that keep the crystal momentum as if they resisted the flow. Both tend to make the value too low, and leaving out four-phonon scattering and defects makes it too high.

### The polymorph's values

At 300 K the mean is 0.52 ± 0.04 W/(m K). That bar is the mean's alone, and covers the mesh and the range of the third-order constants, but those constants weren't tested against DFT for F2. It doesn't cover the harmonic supercell's size, four-phonon scattering, the shift of frequencies with temperature or defects, which may matter more.

At 300 K F2 conducts 0.590, 0.561 and 0.422 W/(m K) along its conventional axes a, b and c. Half of its particle part comes from mean free paths under 0.48 nm, and grains of 30 nm would bring the mean down to 0.522 W/(m K).

In F2 the modes' widths at 300 K average 14% of their frequencies, counting none as over 100%, and modes wider than their frequency hold 0.0% of the heat capacity. The theory takes the widths to be small, so the value is far rougher than its bar. For these phonons DFT's structure of F2 was relaxed afresh in PET-OMat, which changed it by 11.0% in volume and up to 0.62 Å in an atom's place. The phonons are those of the result, which can differ from the search's structure too. The potential has no spins, so magnetic order, its heat capacity and its coupling to the lattice are left out. In F2 46% of the rms force at 300 K isn't harmonic, so its values at that temperature and above are rough. No separate long-range electric term is added to the phonons, so the splitting of longitudinal from transverse optical modes is missing at Γ and rough near it. The values are for a perfect crystal, and assume that the phase survives at each temperature.

The terms between branches here have Lorentzian lines, which overstate the pairs of modes that lie far apart in frequency. A rough test took the modes as damped oscillators instead, with 16 wave vectors, a small supercell and the widths found before. At 300 K it lowers the mean conductivity of F2 by 10%, or 14% in the worst direction. So the values with Lorentzians are probably too high by about that much, which their bars don't cover.

## Inelastic neutron scattering of polymorph F2

The potential here is PET-OMat (pet-omat-s v1.0.0), an open one that learned PBE and covers these elements. It has no spin–orbit coupling, and no bar covers that. Np is given a mass of 237.05, and the heat and damage of radioactive decay are left out.

A neutron that creates a phonon loses that phonon's energy, so the scattering at each momentum transfer Q maps the spectrum. For one mode of angular frequency ω and eigenvector e, the strength is |Σ b·exp(−Q·U·Q/2)·(Q·e)/√m|²·(n + 1)·ħ/(2ω). Σ runs over the primitive cell's N atoms, b is the natural element's coherent scattering length in pymatgen's table, U the atom's mean square displacement, m its mass and n the mode's occupation. The dynamical matrix is taken at Q with the atoms' positions in its phases, so e already holds the phase factor through which the atoms interfere. S(Q, E) is the sum of the strengths in an energy bin, averaged over the directions of Q, and divided by N and by the bin's width. Modes under 0.1 THz are left out.

Polymorph F2's values are those of ordering F2-1 (P1, 37 atoms) alone. It stands for 100% of the weight at 300 K, which is its own and that of any other orderings that weren't calculated and are assigned to it. It is periodic, so disorder among the sites isn't included.

### Polymorph F2

The phonons are PET-OMat's, from a supercell of 333 atoms. In each of 40 shells of Q, 0.25 1/Å thick, 100 vectors were drawn at random. The table gives S(Q, E) in thousandths of fm² per meV and atom, averaged over ranges of Q in 1/Å. Empty rows are skipped. Below the optical modes the scattering comes from few of the vectors, and is the least sure. Warming fills the low modes, but its thermal factor also weakens every one-phonon line, so the warm spectrum can lie under the cold one at high energies.

| Energy (meV) | 20 K, Q 0 to 2 | 20 K, Q 2 to 4 | 20 K, Q 4 to 6 | 20 K, Q 6 to 8 | 20 K, Q 8 to 10 | 300 K, Q 2 to 10 |
| --- | --- | --- | --- | --- | --- | --- |
| 0.0 to 1.9 | 1.9 | 36.1 | 51.6 | 127.5 | 164.3 | 390.3 |
| 1.9 to 3.7 | 9.6 | 98.9 | 221.0 | 450.2 | 581.1 | 938.7 |
| 3.7 to 5.6 | 7.4 | 74.6 | 176.5 | 331.3 | 444.9 | 523.6 |
| 5.6 to 7.5 | 5.8 | 62.2 | 151.2 | 271.0 | 361.8 | 327.7 |
| 7.5 to 9.4 | 5.5 | 65.7 | 159.4 | 277.3 | 370.4 | 267.2 |
| 9.4 to 11.2 | 5.2 | 58.1 | 149.4 | 245.5 | 332.5 | 203.2 |
| 11.2 to 13.1 | 5.8 | 59.6 | 143.4 | 246.1 | 323.5 | 169.8 |
| 13.1 to 15.0 | 4.6 | 46.3 | 114.8 | 191.8 | 254.0 | 121.6 |
| 15.0 to 16.9 | 4.3 | 47.3 | 115.1 | 189.5 | 255.1 | 112.8 |
| 16.9 to 18.7 | 4.2 | 41.2 | 99.9 | 173.8 | 239.5 | 95.9 |
| 18.7 to 20.6 | 4.0 | 36.9 | 87.8 | 148.9 | 207.1 | 79.3 |
| 20.6 to 22.5 | 4.2 | 36.2 | 88.2 | 146.0 | 203.3 | 75.9 |
| 22.5 to 24.3 | 4.3 | 32.0 | 73.5 | 126.9 | 165.9 | 59.1 |
| 24.3 to 26.2 | 3.4 | 23.9 | 57.6 | 94.8 | 128.6 | 44.7 |
| 26.2 to 28.1 | 3.9 | 20.3 | 49.8 | 86.1 | 122.5 | 38.4 |
| 28.1 to 30.0 | 3.2 | 16.3 | 40.4 | 66.8 | 93.8 | 28.9 |
| 30.0 to 31.8 | 3.4 | 16.0 | 39.5 | 68.6 | 94.2 | 29.1 |
| 31.8 to 33.7 | 1.9 | 9.5 | 24.0 | 40.5 | 54.8 | 17.2 |
| 33.7 to 35.6 | 1.6 | 8.3 | 21.6 | 37.8 | 53.1 | 17.9 |
| 35.6 to 37.5 | 2.9 | 15.6 | 38.6 | 65.8 | 96.2 | 30.9 |
| 37.5 to 39.3 | 2.4 | 13.7 | 37.1 | 63.2 | 87.2 | 26.9 |
| 39.3 to 41.2 | 2.0 | 9.9 | 26.4 | 47.1 | 64.6 | 20.1 |
| 41.2 to 43.1 | 1.4 | 6.3 | 17.3 | 30.4 | 42.5 | 14.5 |
| 43.1 to 44.9 | 1.0 | 4.9 | 12.9 | 22.5 | 30.7 | 10.1 |
| 44.9 to 46.8 | 0.9 | 4.8 | 12.8 | 22.2 | 30.3 | 9.3 |
| 46.8 to 48.7 | 1.0 | 5.2 | 13.8 | 21.2 | 33.1 | 9.4 |
| 48.7 to 50.6 | 1.1 | 5.6 | 14.3 | 26.3 | 36.6 | 10.4 |
| 50.6 to 52.4 | 0.1 | 0.4 | 0.9 | 1.4 | 2.4 | 0.7 |
| 52.4 to 54.3 | 0.5 | 1.6 | 4.6 | 7.6 | 10.8 | 2.9 |
| 54.3 to 56.2 | 0.7 | 2.8 | 8.3 | 13.0 | 19.2 | 5.0 |
| 56.2 to 58.1 | 1.1 | 4.6 | 11.4 | 18.1 | 28.6 | 6.5 |
| 58.1 to 59.9 | 1.0 | 4.0 | 9.8 | 15.5 | 23.9 | 6.0 |
| 59.9 to 61.8 | 0.9 | 3.7 | 10.1 | 15.3 | 22.7 | 5.1 |
| 61.8 to 63.7 | 0.6 | 2.4 | 5.6 | 9.6 | 14.9 | 3.2 |
| 63.7 to 65.5 | 0.1 | 0.4 | 1.1 | 1.2 | 2.1 | 0.5 |
| 65.5 to 67.4 | 0.3 | 1.3 | 3.3 | 5.7 | 8.1 | 1.7 |
| 67.4 to 69.3 | 0.1 | 0.5 | 1.0 | 1.7 | 2.2 | 0.5 |
| 69.3 to 71.2 | 0.2 | 0.8 | 1.7 | 3.1 | 4.8 | 0.7 |
| 71.2 to 73.0 | 0.2 | 1.1 | 2.9 | 4.2 | 6.5 | 1.0 |

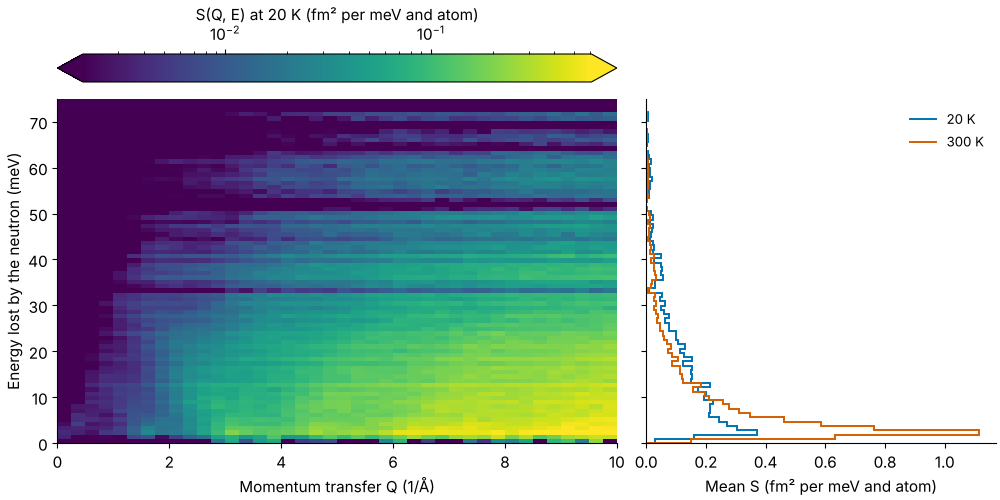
The coherent one-phonon scattering by a powder of F2 at 20 K (left, on a logarithmic scale), and its mean over Q from 2 to 10 1/Å at two temperatures (right). The speckle comes from sampling 100 vectors in each shell of Q.

These are the peaks of the mean spectrum at 20 K. A peak is a bin, 0.94 meV wide, that stands over three combined standard errors above the dip between it and any higher one. The search starts after the first bin that lies wholly above 0.1 THz, and at most the ten highest are listed.

| Energy (meV) | THz | S (fm² per meV and atom) | Standard error of S over ten batches of directions |
| --- | --- | --- | --- |
| 2.3 | 0.57 | 0.3714 | ±0.0110 |
| 12.6 | 3.06 | 0.2125 | ±0.0022 |
| 18.3 | 4.42 | 0.1542 | ±0.0013 |
| 21.1 | 5.09 | 0.1290 | ±0.0014 |
| 27.6 | 6.68 | 0.0748 | ±0.0016 |
| 30.4 | 7.36 | 0.0618 | ±0.0011 |
| 32.3 | 7.81 | 0.0540 | ±0.0006 |
| 36.1 | 8.72 | 0.0576 | ±0.0005 |
| 40.7 | 9.85 | 0.0480 | ±0.0007 |
| 42.6 | 10.30 | 0.0267 | ±0.0006 |

### Limits

As a test, six supercells were drawn from the harmonic phonons' own distribution of displacements, with zero-point motion. This is the rms force that the harmonic constants miss in them, as a share of the whole, at the first of 100, 300 and 600 K where it passes 40%. A large share need not shift an element's mean frequency much.

| T (K) | All atoms of F2 | F | Ge | Np |
| --- | --- | --- | --- | --- |
| 300 | 46% | 45% | 55% | 42% |

The bars cover the sampling alone. Incoherent scattering, absorption, scattering by several phonons and the modes' widths are left out, as is which Q and E an instrument can reach. For these phonons DFT's structure of F2 was relaxed afresh in PET-OMat, which changed it by 11.0% in volume and up to 0.62 Å in an atom's place. The phonons are those of the result, which can differ from the search's structure too. In F2 46% of the rms force at 300 K isn't harmonic, so its values at that temperature and above are rough. No separate long-range electric term is added to the phonons, so the splitting of longitudinal from transverse optical modes is missing at Γ and rough near it. The potential has no spins, and magnetic scattering is left out.

## Powder patterns and thermal motion of polymorph F2

DFT here is VASP in r²SCAN+rVV10.

The potential here is PET-OMat (pet-omat-s v1.0.0), an open one that learned PBE and covers these elements. It has no spin–orbit coupling, and no bar covers that. Np is given a mass of 237.05, and the heat and damage of radioactive decay are left out.

A powder pattern is how a laboratory would recognise the phase. The lines' places follow from the cell by Bragg's law, λ = 2d sin θ, and their strengths from the structure factor F = Σ f·exp(−2π² g·U·g)·exp(2πi g·r), summed over the atoms. Here g is the reciprocal vector of length 1/d, r an atom's place, U its tensor of mean square displacements, and f its scattering strength. For X-rays f starts at the atomic number and falls with sin θ/λ, and for neutrons it's a fixed length, which doesn't grow with the atomic number. Both come from standard tables for neutral, natural atoms. The wavelength is set to λ = 1.5406 Å (copper Kα₁) throughout.

Polymorph F2's values are those of ordering F2-1 (P1, 37 atoms) alone. It stands for 100% of the weight at 300 K, which is its own and that of any other orderings that weren't calculated and are assigned to it. It is periodic, so disorder among the sites isn't included.

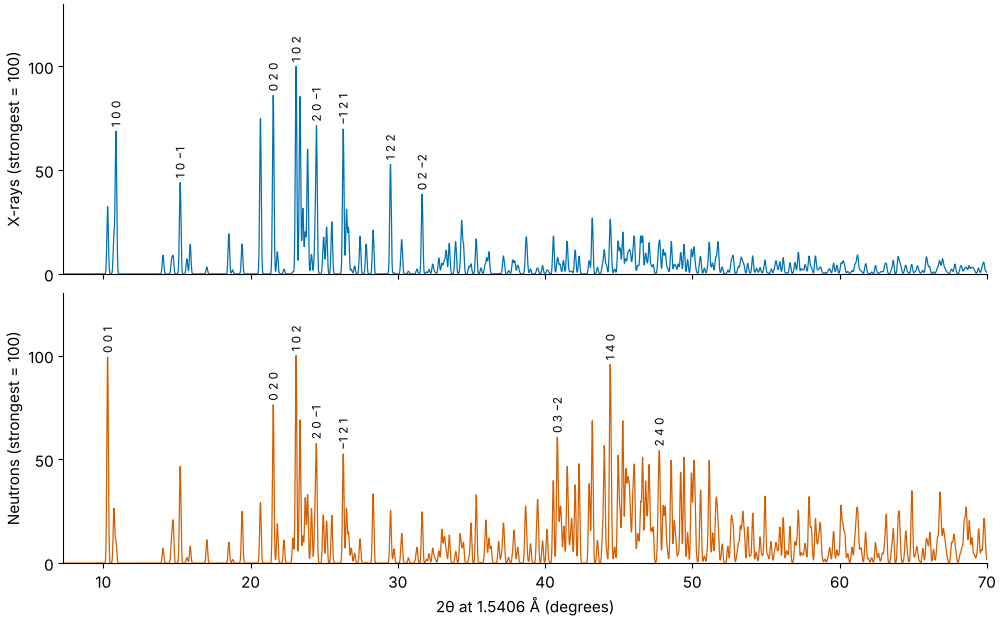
The calculated powder pattern of F2, for X-rays (top) and neutrons (bottom). Lines are given a full width of 0.12°, and some strong peaks are labelled, in the conventional cell of F2, by the reflection that adds the most at their top.

### Polymorph F2

DFT's static cell, in P1, has a = 8.081, b = 8.316 and c = 8.654 Å, with α = 81.9°, β = 87.1° and γ = 85.0°. The thermal strain comes from PET-OMat's phonons in twelve strained cells. To first order it is the elastic compliance times Σ E·γ/V, where E is a mode's energy with its zero-point part, γ its Grüneisen tensor and V the volume. At 300 K that gives 1.16%, 0.08% and −0.12% along a, b and c. The cell then has a = 8.174, b = 8.324 and c = 8.645 Å, with α = 83.6°, β = 87.6° and γ = 85.1°, which is 1.6% larger in volume. The fractional coordinates are left as DFT's.

#### Thermal motion

An atom of mass m has U = Σ E·e·e*/(m·ω²), averaged over the mesh's wave vectors and summed over the branches, where E is a mode's energy with its zero-point part and e the atom's part of its eigenvector. These come from PET-OMat's harmonic phonons, on a mesh of 8×8×8. A finite mesh misses a little of the longest waves' motion. At 300 K the distinct sites have the following, in Å², with B = 8π²U for the mean.

| Element and Wyckoff letter | x | y | z | Least U | Middle | Greatest | Mean U | B |
| --- | --- | --- | --- | --- | --- | --- | --- | --- |
| F a | 0.6887 | 0.7172 | 0.8678 | 0.0128 | 0.0321 | 0.0378 | 0.0276 | 2.18 |
| F a | 0.1416 | 0.5843 | 0.0641 | 0.0129 | 0.0313 | 0.0507 | 0.0316 | 2.50 |
| F a | 0.0069 | 0.7019 | 0.7929 | 0.0120 | 0.0278 | 0.0295 | 0.0231 | 1.82 |
| F a | 0.6358 | 0.7352 | 0.1773 | 0.0252 | 0.0292 | 0.0371 | 0.0305 | 2.41 |
| F a | 0.0187 | 0.2323 | 0.9559 | 0.0119 | 0.0195 | 0.0296 | 0.0204 | 1.61 |
| F a | 0.4731 | 0.5134 | 0.0016 | 0.0219 | 0.0346 | 0.0786 | 0.0451 | 3.56 |
| F a | 0.7795 | 0.1701 | 0.5699 | 0.0221 | 0.0400 | 0.0574 | 0.0398 | 3.14 |
| F a | 0.2969 | 0.1627 | 0.4430 | 0.0220 | 0.0405 | 0.0949 | 0.0524 | 4.14 |
| F a | 0.9484 | 0.1678 | 0.2625 | 0.0125 | 0.0235 | 0.0347 | 0.0235 | 1.86 |
| F a | 0.1503 | 0.0567 | 0.7352 | 0.0119 | 0.0203 | 0.0423 | 0.0248 | 1.96 |
| F a | 0.4991 | 0.0804 | 0.7311 | 0.0318 | 0.0466 | 0.0698 | 0.0494 | 3.90 |
| F a | 0.5752 | 0.3173 | 0.2398 | 0.0153 | 0.0241 | 0.0475 | 0.0289 | 2.28 |
| F a | 0.9962 | 0.3732 | 0.6644 | 0.0128 | 0.0139 | 0.0472 | 0.0246 | 1.95 |
| F a | 0.0512 | 0.4275 | 0.3808 | 0.0123 | 0.0134 | 0.1080 | 0.0446 | 3.52 |
| F a | 0.3290 | 0.3247 | 0.8019 | 0.0144 | 0.0206 | 0.0551 | 0.0300 | 2.37 |
| F a | 0.8222 | 0.4748 | 0.0792 | 0.0089 | 0.0286 | 0.0432 | 0.0269 | 2.12 |
| F a | 0.0894 | 0.9165 | 0.0522 | 0.0094 | 0.0198 | 0.0403 | 0.0232 | 1.83 |
| F a | 0.0286 | 0.9042 | 0.5045 | 0.0115 | 0.0221 | 0.0600 | 0.0312 | 2.46 |
| F a | 0.9370 | 0.7266 | 0.2920 | 0.0114 | 0.0234 | 0.0404 | 0.0251 | 1.98 |
| F a | 0.3610 | 0.9424 | 0.1951 | 0.0150 | 0.0190 | 0.0567 | 0.0302 | 2.39 |
| F a | 0.7994 | 0.9852 | 0.9605 | 0.0099 | 0.0172 | 0.0341 | 0.0204 | 1.61 |
| F a | 0.3786 | 0.8322 | 0.9152 | 0.0158 | 0.0297 | 0.0604 | 0.0353 | 2.79 |
| F a | 0.7429 | 0.6421 | 0.5637 | 0.0193 | 0.0377 | 0.0621 | 0.0397 | 3.13 |
| F a | 0.2594 | 0.6110 | 0.5313 | 0.0202 | 0.0452 | 0.0578 | 0.0410 | 3.24 |
| F a | 0.6852 | 0.3215 | 0.8184 | 0.0163 | 0.0196 | 0.0453 | 0.0271 | 2.14 |
| F a | 0.2688 | 0.2834 | 0.1337 | 0.0148 | 0.0196 | 0.0359 | 0.0234 | 1.85 |
| F a | 0.5254 | 0.1392 | 0.0144 | 0.0096 | 0.0203 | 0.0266 | 0.0189 | 1.49 |
| F a | 0.6859 | 0.0075 | 0.2626 | 0.0166 | 0.0208 | 0.0394 | 0.0256 | 2.02 |
| Ge a | 0.4832 | 0.6689 | 0.8067 | 0.0115 | 0.0170 | 0.0528 | 0.0271 | 2.14 |
| Ge a | 0.5302 | 0.8521 | 0.3324 | 0.0114 | 0.0144 | 0.0235 | 0.0164 | 1.30 |
| Ge a | 0.5480 | 0.2873 | 0.6437 | 0.0162 | 0.0201 | 0.0466 | 0.0276 | 2.18 |
| Ge a | 0.3587 | 0.4600 | 0.2068 | 0.0116 | 0.0255 | 0.0627 | 0.0333 | 2.63 |
| Np a | 0.9096 | 0.7284 | 0.0387 | 0.0062 | 0.0097 | 0.0117 | 0.0092 | 0.72 |
| Np a | 0.2757 | 0.0975 | 0.9524 | 0.0068 | 0.0103 | 0.0157 | 0.0109 | 0.86 |
| Np a | 0.7662 | 0.2201 | 0.0683 | 0.0068 | 0.0079 | 0.0165 | 0.0104 | 0.82 |
| Np a | 0.0435 | 0.1703 | 0.5033 | 0.0096 | 0.0120 | 0.0191 | 0.0136 | 1.07 |
| Np a | 0.0022 | 0.6307 | 0.5481 | 0.0086 | 0.0109 | 0.0178 | 0.0124 | 0.98 |

| T (K) | Mean U of F | Mean U of Ge | Mean U of Np |
| --- | --- | --- | --- |
| 0 | 0.0058 | 0.0027 | 0.0010 |
| 100 | 0.0119 | 0.0091 | 0.0039 |
| 200 | 0.0211 | 0.0175 | 0.0076 |
| 300 | 0.0309 | 0.0261 | 0.0113 |
| 400 | 0.0408 | 0.0347 | 0.0150 |
| 600 | 0.0607 | 0.0519 | 0.0225 |
| 900 | 0.0908 | 0.0778 | 0.0337 |

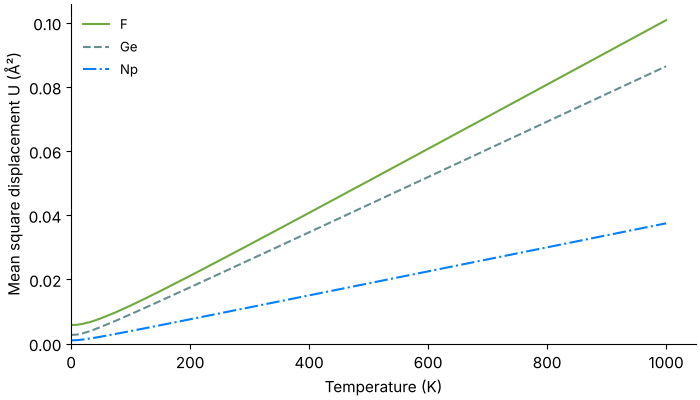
The harmonic mean square displacement along one direction in F2, averaged over directions and over each element's atoms. What remains at 0 K is zero-point motion.

#### The strongest X-ray line, worked through

For 1 0 2, d = 3.8483 Å, so 2θ = 23.09° and sin θ/λ = 0.1299 per Å. Each element's sum is over its atoms in the calculated cell of 37, and holds their phases and thermal factors.

| Element | f (electrons) | Sum, real part | Imaginary part |
| --- | --- | --- | --- |
| F | 7.88 | 0.783 | 1.376 |
| Ge | 28.32 | 1.763 | −0.292 |
| Np | 84.44 | 3.946 | 1.126 |

Adding f times each sum gives |F| = 401.3 electrons. The line's strength is |F|² times the number of equivalent reflections, 2, times the Lorentz and polarisation factor (1 + cos²2θ)/(sin²θ·cos θ) = 47.0. Neutrons have the same form without the factor 1 + cos²2θ.

#### Lines

From 2θ = 3.1° to 70°, 447 distinct reflections reach 1% of the strongest for X-rays or for neutrons. These are the 150 strongest. Reflections that overlap are listed apart.

| h k l | d (Å) | 2θ (°) | Equivalents | X-ray F (electrons) | X-ray strength (strongest = 100) | Neutron F (fm) | Neutron strength (strongest = 100) |
| --- | --- | --- | --- | --- | --- | --- | --- |
| 0 0 1 | 8.5867 | 10.29 | 2 | 100.1 | 32.5 | 28.3 | 99.2 |
| 0 1 0 | 8.2441 | 10.72 | 2 | 76.1 | 17.3 | 15.1 | 26.2 |
| 1 0 0 | 8.1399 | 10.86 | 2 | 153.2 | 68.3 | 9.7 | 10.5 |
| 1 1 0 | 6.0457 | 14.64 | 2 | 63.6 | 6.4 | 13.8 | 11.7 |
| 1 0 1 | 6.0035 | 14.74 | 2 | 71.1 | 7.9 | 17.7 | 19.1 |
| 1 0 −1 | 5.8159 | 15.22 | 2 | 173.4 | 44.1 | 28.6 | 46.6 |
| 1 −1 0 | 5.5682 | 15.90 | 2 | 102.9 | 14.2 | 12.5 | 8.1 |
| 1 1 1 | 5.2019 | 17.03 | 2 | 53.2 | 3.3 | 15.7 | 11.3 |
| −1 1 1 | 4.7854 | 18.53 | 2 | 140.5 | 19.4 | 16.2 | 10.1 |
| 1 −1 1 | 4.5661 | 19.42 | 2 | 127.5 | 14.5 | 26.5 | 24.9 |
| 0 0 2 | 4.2934 | 20.67 | 2 | 309.6 | 74.9 | 30.5 | 29.2 |
| 0 2 0 | 4.1220 | 21.54 | 2 | 346.1 | 86.0 | 51.4 | 76.3 |
| 2 0 0 | 4.0700 | 21.82 | 2 | 123.8 | 10.7 | 25.9 | 19.0 |
| 0 1 2 | 3.9889 | 22.27 | 2 | 58.5 | 2.3 | 20.2 | 11.1 |
| 0 2 1 | 3.8836 | 22.88 | 2 | 40.8 | 1.1 | 21.7 | 12.1 |
| 1 0 2 | 3.8483 | 23.09 | 2 | 401.3 | 100.0 | 62.9 | 100.0 |
| 1 2 0 | 3.8055 | 23.36 | 2 | 375.4 | 85.4 | 52.8 | 69.0 |
| 2 1 0 | 3.7745 | 23.55 | 2 | 229.8 | 31.5 | 23.0 | 12.9 |
| 1 0 −2 | 3.7487 | 23.72 | 2 | 183.1 | 19.7 | 36.1 | 31.2 |
| 2 0 1 | 3.7238 | 23.88 | 2 | 321.7 | 59.9 | 37.2 | 32.8 |
| 1 1 2 | 3.6841 | 24.14 | 2 | 128.9 | 9.4 | 33.7 | 26.3 |
| 0 1 −2 | 3.6496 | 24.37 | 2 | 165.2 | 15.1 | 28.3 | 18.3 |
| 1 2 1 | 3.6372 | 24.45 | 2 | 128.8 | 9.1 | 28.1 | 17.8 |
| 2 0 −1 | 3.6333 | 24.48 | 2 | 334.6 | 61.5 | 41.4 | 38.8 |
| 0 2 −1 | 3.5684 | 24.93 | 2 | 132.9 | 9.3 | 30.7 | 20.6 |
| 2 −1 0 | 3.5360 | 25.16 | 2 | 208.8 | 22.6 | 30.8 | 20.3 |
| −1 1 2 | 3.4877 | 25.52 | 2 | 223.3 | 25.1 | 33.2 | 23.0 |
| −1 2 1 | 3.3865 | 26.30 | 2 | 384.2 | 69.8 | 51.7 | 52.6 |
| 2 1 −1 | 3.3590 | 26.51 | 2 | 256.8 | 30.6 | 36.7 | 26.2 |
| 1 1 −2 | 3.3418 | 26.65 | 2 | 215.8 | 21.4 | 24.4 | 11.4 |
| 2 −1 1 | 3.2482 | 27.44 | 2 | 205.1 | 18.2 | 25.4 | 11.7 |
| 1 −2 1 | 3.2008 | 27.85 | 2 | 185.7 | 14.4 | 4.3 | 0.3 |
| 0 2 2 | 3.1485 | 28.32 | 2 | 228.7 | 21.1 | 44.2 | 33.4 |
| 1 2 2 | 3.0254 | 29.50 | 2 | 372.1 | 51.2 | 34.8 | 19.1 |
| 2 1 2 | 2.9528 | 30.24 | 2 | 182.8 | 11.7 | 25.0 | 9.4 |
| 0 2 −2 | 2.8246 | 31.65 | 2 | 347.2 | 38.4 | 42.2 | 24.7 |
| 3 0 0 | 2.7133 | 32.99 | 2 | 128.2 | 4.8 | 35.2 | 15.9 |
| −2 2 1 | 2.6892 | 33.29 | 2 | 195.4 | 10.9 | 19.6 | 4.8 |
| 1 0 −3 | 2.6737 | 33.49 | 2 | 213.0 | 12.8 | 29.1 | 10.6 |
| 0 1 −3 | 2.6176 | 34.23 | 2 | 86.2 | 2.0 | 33.4 | 13.3 |
| 2 −2 1 | 2.6094 | 34.34 | 2 | 262.5 | 18.4 | 20.0 | 4.7 |
| 3 0 −1 | 2.5639 | 34.97 | 2 | 137.0 | 4.8 | 40.9 | 19.3 |
| 0 3 −1 | 2.5387 | 35.33 | 2 | 242.6 | 14.8 | 52.5 | 31.2 |
| 1 −1 3 | 2.4941 | 35.98 | 2 | 76.0 | 1.4 | 40.6 | 18.0 |
| 0 3 2 | 2.4374 | 36.85 | 2 | 27.5 | 0.2 | 31.6 | 10.5 |
| −3 1 1 | 2.4174 | 37.16 | 2 | 183.9 | 7.6 | 39.9 | 16.4 |
| 2 1 3 | 2.3727 | 37.89 | 2 | 50.5 | 0.5 | 34.4 | 11.8 |
| 3 2 1 | 2.3267 | 38.67 | 2 | 140.7 | 4.1 | 47.6 | 21.7 |
| −1 2 3 | 2.3231 | 38.73 | 2 | 261.4 | 14.0 | 30.0 | 8.6 |
| 2 −2 2 | 2.2830 | 39.44 | 2 | 92.9 | 1.7 | 40.0 | 14.8 |
| −1 3 2 | 2.2787 | 39.51 | 2 | 104.5 | 2.1 | 51.8 | 24.7 |
| 3 0 −2 | 2.2614 | 39.83 | 2 | 144.8 | 4.0 | 34.4 | 10.8 |
| −2 1 3 | 2.2455 | 40.12 | 2 | 92.8 | 1.6 | 42.2 | 16.0 |
| 3 2 −1 | 2.2227 | 40.55 | 2 | 216.8 | 8.7 | 62.0 | 33.8 |
| 2 3 −1 | 2.2213 | 40.58 | 2 | 234.8 | 10.2 | 27.4 | 6.6 |
| 0 3 −2 | 2.2085 | 40.83 | 2 | 184.5 | 6.2 | 79.7 | 55.3 |
| 2 −1 3 | 2.2046 | 40.90 | 2 | 150.7 | 4.1 | 41.8 | 15.1 |
| 2 1 −3 | 2.1986 | 41.02 | 2 | 153.8 | 4.3 | 47.2 | 19.2 |
| 2 2 3 | 2.1942 | 41.10 | 2 | 9.4 | 0.0 | 36.2 | 11.3 |
| 3 −2 0 | 2.1855 | 41.28 | 2 | 96.4 | 1.7 | 45.0 | 17.3 |
| −3 1 2 | 2.1745 | 41.49 | 2 | 296.5 | 15.4 | 69.1 | 40.3 |
| 1 2 −3 | 2.1709 | 41.57 | 2 | 67.2 | 0.8 | 42.0 | 14.8 |
| 1 3 −2 | 2.1587 | 41.81 | 2 | 84.0 | 1.2 | 48.5 | 19.6 |
| 1 −2 3 | 2.1491 | 42.01 | 2 | 112.6 | 2.2 | 39.9 | 13.1 |
| 0 0 4 | 2.1467 | 42.06 | 2 | 234.3 | 9.3 | 58.3 | 28.1 |
| 0 1 4 | 2.1345 | 42.31 | 2 | 201.1 | 6.8 | 68.5 | 38.3 |
| 3 −2 1 | 2.1020 | 42.99 | 2 | 193.2 | 6.1 | 66.2 | 34.8 |
| 1 0 4 | 2.0922 | 43.21 | 2 | 378.7 | 23.0 | 74.6 | 43.8 |
| 1 1 4 | 2.0920 | 43.21 | 2 | 107.6 | 1.9 | 50.5 | 20.1 |
| 1 3 3 | 2.0762 | 43.56 | 2 | 143.6 | 3.2 | 37.5 | 10.9 |
| 0 4 1 | 2.0552 | 44.02 | 2 | 270.5 | 11.3 | 85.3 | 55.4 |
| −1 1 4 | 2.0384 | 44.41 | 2 | 179.6 | 4.9 | 46.5 | 16.2 |
| 1 4 0 | 2.0382 | 44.41 | 2 | 333.2 | 16.7 | 93.0 | 64.9 |
| 4 0 0 | 2.0350 | 44.49 | 2 | 259.7 | 10.1 | 67.3 | 33.8 |
| 3 3 0 | 2.0152 | 44.94 | 2 | 199.6 | 5.8 | 47.9 | 16.9 |
| 4 1 0 | 2.0145 | 44.96 | 2 | 245.4 | 8.8 | 63.8 | 29.9 |
| −2 3 2 | 2.0120 | 45.02 | 2 | 130.1 | 2.5 | 38.3 | 10.8 |
| 3 3 1 | 2.0085 | 45.10 | 2 | 212.9 | 6.6 | 41.2 | 12.4 |
| 3 0 3 | 2.0012 | 45.28 | 2 | 373.1 | 20.1 | 97.1 | 68.3 |
| 4 0 1 | 1.9944 | 45.44 | 2 | 150.3 | 3.2 | 55.5 | 22.2 |
| −1 3 3 | 1.9915 | 45.51 | 2 | 128.0 | 2.3 | 65.3 | 30.7 |
| 4 1 1 | 1.9870 | 45.62 | 2 | 247.4 | 8.7 | 69.1 | 34.2 |
| 2 3 −2 | 1.9828 | 45.72 | 2 | 251.7 | 8.9 | 65.8 | 30.9 |
| 2 2 −3 | 1.9791 | 45.81 | 2 | 235.3 | 7.8 | 46.5 | 15.4 |
| −3 2 2 | 1.9732 | 45.96 | 2 | 243.5 | 8.3 | 63.8 | 28.8 |
| 1 2 4 | 1.9689 | 46.06 | 2 | 325.1 | 14.7 | 75.6 | 40.2 |
| −1 4 1 | 1.9517 | 46.49 | 2 | 360.0 | 17.6 | 63.0 | 27.5 |
| 2 −2 3 | 1.9464 | 46.63 | 2 | 362.1 | 17.7 | 85.0 | 49.8 |
| 4 −1 0 | 1.9390 | 46.82 | 2 | 233.5 | 7.3 | 52.7 | 19.0 |
| 3 0 −3 | 1.9386 | 46.82 | 2 | 75.9 | 0.8 | 47.2 | 15.2 |
| 2 1 4 | 1.9328 | 46.97 | 2 | 60.0 | 0.5 | 40.5 | 11.2 |
| 1 4 2 | 1.9292 | 47.07 | 2 | 334.1 | 14.8 | 81.1 | 44.6 |
| 3 −2 2 | 1.9231 | 47.23 | 2 | 113.1 | 1.7 | 43.1 | 12.5 |
| 3 3 −1 | 1.9185 | 47.35 | 2 | 182.8 | 4.4 | 49.6 | 16.5 |
| 3 2 3 | 1.9050 | 47.70 | 2 | 226.0 | 6.5 | 41.1 | 11.2 |
| 2 4 1 | 1.9044 | 47.72 | 2 | 95.5 | 1.2 | 46.2 | 14.1 |
| 2 4 0 | 1.9027 | 47.76 | 2 | 199.2 | 5.1 | 56.5 | 21.1 |
| 3 3 2 | 1.9011 | 47.81 | 2 | 280.7 | 10.1 | 56.3 | 20.9 |
| 4 −1 1 | 1.8933 | 48.01 | 2 | 226.0 | 6.5 | 52.4 | 18.0 |
| −4 1 1 | 1.8894 | 48.12 | 2 | 190.8 | 4.6 | 43.3 | 12.3 |
| 4 2 0 | 1.8873 | 48.18 | 2 | 214.3 | 5.8 | 52.7 | 18.1 |
| 4 2 1 | 1.8746 | 48.53 | 2 | 117.0 | 1.7 | 40.4 | 10.5 |
| 1 −4 1 | 1.8726 | 48.58 | 2 | 321.9 | 12.7 | 75.1 | 36.3 |
| 4 1 2 | 1.8658 | 48.77 | 2 | 182.9 | 4.1 | 54.6 | 19.1 |
| 4 0 2 | 1.8619 | 48.88 | 2 | 169.4 | 3.5 | 41.2 | 10.8 |
| −2 1 4 | 1.8505 | 49.20 | 2 | 223.6 | 6.0 | 68.8 | 29.8 |
| 1 3 −3 | 1.8491 | 49.24 | 2 | 200.2 | 4.8 | 49.9 | 15.7 |
| 2 2 4 | 1.8421 | 49.44 | 2 | 346.7 | 14.2 | 90.3 | 50.9 |
| −3 3 1 | 1.8337 | 49.68 | 2 | 243.2 | 6.9 | 48.8 | 14.7 |
| 0 2 −4 | 1.8248 | 49.94 | 2 | 315.6 | 11.5 | 83.2 | 42.5 |
| 2 −1 4 | 1.8199 | 50.08 | 2 | 142.1 | 2.3 | 50.6 | 15.7 |
| 2 4 2 | 1.8186 | 50.12 | 2 | 251.8 | 7.3 | 58.1 | 20.6 |
| 4 0 −2 | 1.8167 | 50.18 | 2 | 159.1 | 2.9 | 60.4 | 22.3 |
| −2 3 3 | 1.8034 | 50.57 | 2 | 236.4 | 6.3 | 72.2 | 31.4 |
| 4 1 −2 | 1.7844 | 51.15 | 2 | 297.9 | 9.7 | 77.1 | 35.1 |
| 0 4 −2 | 1.7842 | 51.15 | 2 | 216.5 | 5.1 | 46.0 | 12.5 |
| 4 −1 2 | 1.7703 | 51.59 | 2 | 234.1 | 5.9 | 55.7 | 18.1 |
| 4 −2 0 | 1.7680 | 51.66 | 2 | 175.9 | 3.3 | 59.6 | 20.6 |
| 0 4 3 | 1.7656 | 51.73 | 2 | 309.2 | 10.2 | 42.3 | 10.4 |
| −3 3 2 | 1.7365 | 52.67 | 2 | 208.1 | 4.4 | 51.9 | 15.1 |
| 3 3 3 | 1.7340 | 52.75 | 2 | 207.2 | 4.4 | 42.8 | 10.3 |
| 0 1 5 | 1.7188 | 53.25 | 2 | 165.5 | 2.7 | 43.7 | 10.6 |
| 3 4 1 | 1.7137 | 53.42 | 2 | 214.9 | 4.6 | 63.8 | 22.4 |
| 4 3 0 | 1.7036 | 53.76 | 2 | 227.0 | 5.0 | 56.3 | 17.2 |
| −2 4 2 | 1.6932 | 54.12 | 2 | 174.6 | 2.9 | 51.2 | 14.1 |
| 4 2 −2 | 1.6795 | 54.60 | 2 | 181.3 | 3.1 | 48.7 | 12.6 |
| 1 0 −5 | 1.6697 | 54.95 | 2 | 241.9 | 5.4 | 62.6 | 20.6 |
| 4 2 3 | 1.6361 | 56.17 | 2 | 185.0 | 3.0 | 55.8 | 15.8 |
| 4 −2 2 | 1.6241 | 56.63 | 2 | 228.3 | 4.5 | 59.0 | 17.4 |
| 1 1 −5 | 1.6090 | 57.21 | 2 | 241.8 | 5.0 | 55.5 | 15.2 |
| −2 3 4 | 1.5910 | 57.92 | 2 | 218.7 | 3.9 | 58.3 | 16.5 |
| 0 5 −1 | 1.5877 | 58.05 | 2 | 151.2 | 1.9 | 48.1 | 11.2 |
| 3 −4 0 | 1.5799 | 58.36 | 2 | 227.5 | 4.2 | 51.3 | 12.6 |
| 5 0 2 | 1.5385 | 60.09 | 2 | 190.7 | 2.8 | 63.6 | 18.5 |
| 4 3 −2 | 1.5350 | 60.24 | 2 | 243.8 | 4.5 | 52.3 | 12.5 |
| −3 4 2 | 1.5147 | 61.13 | 2 | 202.8 | 3.0 | 53.8 | 12.9 |
| 2 4 4 | 1.5127 | 61.22 | 2 | 312.2 | 7.1 | 57.1 | 14.5 |
| 3 5 1 | 1.4704 | 63.18 | 2 | 233.5 | 3.7 | 55.2 | 12.9 |
| 2 −4 3 | 1.4607 | 63.65 | 2 | 245.8 | 4.0 | 52.2 | 11.4 |
| 3 5 2 | 1.4356 | 64.90 | 2 | 167.1 | 1.8 | 56.8 | 13.2 |
| 5 0 3 | 1.4348 | 64.94 | 2 | 144.1 | 1.3 | 59.1 | 14.3 |
| 5 2 3 | 1.4117 | 66.14 | 2 | 147.4 | 1.3 | 54.9 | 12.0 |
| 3 3 −4 | 1.3991 | 66.81 | 2 | 212.7 | 2.7 | 73.4 | 21.1 |
| 1 4 5 | 1.3947 | 67.05 | 2 | 191.0 | 2.2 | 56.0 | 12.2 |
| 3 −3 4 | 1.3697 | 68.44 | 2 | 104.5 | 0.6 | 51.9 | 10.2 |
| 1 −3 5 | 1.3669 | 68.60 | 2 | 164.8 | 1.5 | 54.1 | 11.1 |
| 4 −4 1 | 1.3631 | 68.82 | 2 | 148.1 | 1.2 | 64.2 | 15.5 |
| 3 −5 0 | 1.3604 | 68.98 | 2 | 194.4 | 2.1 | 53.8 | 10.9 |
| 4 −2 4 | 1.3523 | 69.45 | 2 | 167.3 | 1.6 | 55.8 | 11.6 |
| 2 5 4 | 1.3456 | 69.85 | 2 | 125.9 | 0.9 | 53.3 | 10.5 |

### Limits

As a test, six supercells were drawn from the harmonic phonons' own distribution of displacements, with zero-point motion. This is the rms force that the harmonic constants miss in them, as a share of the whole, at the first of 100, 300 and 600 K where it passes 40%. A large share need not shift an element's mean frequency much.

| T (K) | All atoms of F2 | F | Ge | Np |
| --- | --- | --- | --- | --- |
| 300 | 46% | 45% | 55% | 42% |

Texture, absorption, anomalous scattering and diffuse scattering are left out. The peaks' angles have no error bar, since PET-OMat's relaxed structure is too far from DFT's for their lines to be compared. Each ordering is periodic, so lines that come only from its order would be weaker, broader or absent in a disordered sample. The neutron pattern is the nuclei's alone, with no magnetic lines. For these phonons DFT's structure of F2 was relaxed afresh in PET-OMat, which changed it by 11.0% in volume and up to 0.62 Å in an atom's place. Only the thermal motion and expansion come from the result, which can differ from the search's structure too. In F2 46% of the rms force at 300 K isn't harmonic, so its values at that temperature and above are rough. No separate long-range electric term is added to the phonons, so the splitting of longitudinal from transverse optical modes is missing at Γ and rough near it.

## Local structure and the atoms' vibrations of polymorph F2

The potential here is PET-OMat (pet-omat-s v1.0.0), an open one that learned PBE and covers these elements. It has no spin–orbit coupling, and no bar covers that. Np is given a mass of 237.05, and the heat and damage of radioactive decay are left out.

Total scattering and X-ray absorption fine structure see distances between atoms, blurred by vibration. Neighbours tend to move together, so the blur is less than their separate motions would give. For two atoms joined by the unit vector d, the mean square relative displacement is σ² = d·U₁·d + d·U₂·d − 2⟨(d·u₁)(d·u₂)⟩, where U is an atom's own mean square displacement and the last term is summed over all the phonons with their phases.

Polymorph F2's values are those of ordering F2-1 (P1, 37 atoms) alone. It stands for 100% of the weight at 300 K, which is its own and that of any other orderings that weren't calculated and are assigned to it. It is periodic, so disorder among the sites isn't included.

### Polymorph F2

The phonons are PET-OMat's, from a supercell of 333 atoms and a mesh of 8×8×8 wave vectors. Distances are those of its static structure, with no thermal expansion.

#### Near contacts

Each row is a set of contacts that symmetry makes equal, in the first shell of its two elements. Two elements are listed if their shortest distance is within 1.25 times the larger of their nearest-neighbour distances. A shell ends at the widest gap in their distances that begins within 1.35 times the shortest. σ² is in Å². The last column is the share of the two atoms' separate motion at 300 K that their moving together removes.

| Pair | Length (Å) | In the primitive cell | σ² at 20 K | σ² at 100 K | σ² at 200 K | σ² at 300 K | σ² at 450 K | σ² at 600 K | Correlation |
| --- | --- | --- | --- | --- | --- | --- | --- | --- | --- |
| Ge–F | 1.806 | 1 | 0.0020 | 0.0021 | 0.0022 | 0.0025 | 0.0031 | 0.0039 | 97% |
| Ge–F | 1.881 | 1 | 0.0026 | 0.0027 | 0.0030 | 0.0037 | 0.0048 | 0.0061 | 85% |
| Ge–F | 1.906 | 1 | 0.0028 | 0.0029 | 0.0034 | 0.0042 | 0.0056 | 0.0071 | 87% |
| Ge–F | 1.916 | 1 | 0.0030 | 0.0032 | 0.0039 | 0.0049 | 0.0067 | 0.0086 | 90% |
| Ge–F | 1.919 | 1 | 0.0029 | 0.0030 | 0.0035 | 0.0043 | 0.0058 | 0.0074 | 89% |
| Ge–F | 1.921 | 1 | 0.0029 | 0.0031 | 0.0036 | 0.0045 | 0.0060 | 0.0077 | 86% |
| Ge–F | 1.972 | 1 | 0.0036 | 0.0039 | 0.0051 | 0.0066 | 0.0093 | 0.0120 | 77% |
| Ge–F | 1.987 | 1 | 0.0035 | 0.0037 | 0.0046 | 0.0059 | 0.0082 | 0.0106 | 95% |
| Ge–F | 2.019 | 1 | 0.0038 | 0.0042 | 0.0056 | 0.0074 | 0.0103 | 0.0134 | 92% |
| Ge–F | 2.070 | 1 | 0.0045 | 0.0053 | 0.0076 | 0.0104 | 0.0148 | 0.0195 | 74% |
| Ge–F | 2.098 | 1 | 0.0057 | 0.0074 | 0.0116 | 0.0163 | 0.0238 | 0.0314 | 66% |
| Ge–F | 2.117 | 1 | 0.0069 | 0.0119 | 0.0207 | 0.0300 | 0.0443 | 0.0587 | 40% |
| Ge–F | 2.156 | 1 | 0.0079 | 0.0138 | 0.0243 | 0.0354 | 0.0524 | 0.0695 | 20% |
| Ge–F | 2.344 | 1 | 0.0061 | 0.0103 | 0.0177 | 0.0256 | 0.0376 | 0.0498 | 51% |
| Np–F | 2.070 | 1 | 0.0020 | 0.0020 | 0.0022 | 0.0025 | 0.0032 | 0.0039 | 93% |
| Np–F | 2.072 | 1 | 0.0020 | 0.0021 | 0.0023 | 0.0026 | 0.0034 | 0.0043 | 94% |
| Np–F | 2.076 | 1 | 0.0021 | 0.0021 | 0.0022 | 0.0026 | 0.0033 | 0.0042 | 93% |
| Np–F | 2.096 | 1 | 0.0023 | 0.0025 | 0.0029 | 0.0036 | 0.0048 | 0.0061 | 91% |
| Np–F | 2.200 | 1 | 0.0033 | 0.0043 | 0.0062 | 0.0085 | 0.0121 | 0.0159 | 65% |
| Np–F | 2.213 | 1 | 0.0037 | 0.0048 | 0.0071 | 0.0098 | 0.0141 | 0.0186 | 66% |
| Np–F | 2.234 | 1 | 0.0029 | 0.0031 | 0.0039 | 0.0051 | 0.0070 | 0.0091 | 67% |
| Np–F | 2.244 | 1 | 0.0030 | 0.0032 | 0.0040 | 0.0051 | 0.0071 | 0.0092 | 76% |
| Np–F | 2.248 | 1 | 0.0030 | 0.0032 | 0.0042 | 0.0054 | 0.0076 | 0.0098 | 73% |
| Np–F | 2.256 | 1 | 0.0035 | 0.0041 | 0.0057 | 0.0077 | 0.0109 | 0.0143 | 71% |
| Np–F | 2.256 | 1 | 0.0029 | 0.0032 | 0.0041 | 0.0053 | 0.0073 | 0.0095 | 72% |
| Np–F | 2.256 | 1 | 0.0032 | 0.0036 | 0.0048 | 0.0064 | 0.0090 | 0.0118 | 61% |
| Np–F | 2.260 | 1 | 0.0031 | 0.0035 | 0.0046 | 0.0061 | 0.0085 | 0.0110 | 65% |
| Np–F | 2.270 | 1 | 0.0030 | 0.0033 | 0.0042 | 0.0055 | 0.0076 | 0.0099 | 78% |
| Np–F | 2.275 | 1 | 0.0030 | 0.0033 | 0.0042 | 0.0054 | 0.0075 | 0.0097 | 79% |
| Np–F | 2.275 | 1 | 0.0031 | 0.0035 | 0.0046 | 0.0060 | 0.0084 | 0.0109 | 67% |
| Np–F | 2.276 | 1 | 0.0034 | 0.0037 | 0.0049 | 0.0065 | 0.0092 | 0.0120 | 79% |
| Np–F | 2.278 | 1 | 0.0031 | 0.0034 | 0.0045 | 0.0059 | 0.0083 | 0.0107 | 75% |
| Np–F | 2.283 | 1 | 0.0032 | 0.0035 | 0.0046 | 0.0061 | 0.0085 | 0.0111 | 75% |
| Np–F | 2.285 | 1 | 0.0033 | 0.0035 | 0.0046 | 0.0061 | 0.0085 | 0.0110 | 75% |
| Np–F | 2.292 | 1 | 0.0031 | 0.0034 | 0.0045 | 0.0059 | 0.0082 | 0.0106 | 75% |
| Np–F | 2.294 | 1 | 0.0032 | 0.0035 | 0.0045 | 0.0059 | 0.0083 | 0.0108 | 73% |
| Np–F | 2.298 | 1 | 0.0034 | 0.0037 | 0.0049 | 0.0066 | 0.0092 | 0.0120 | 71% |
| Np–F | 2.298 | 1 | 0.0037 | 0.0042 | 0.0059 | 0.0080 | 0.0114 | 0.0149 | 65% |
| Np–F | 2.303 | 1 | 0.0032 | 0.0037 | 0.0050 | 0.0067 | 0.0094 | 0.0123 | 58% |
| Np–F | 2.304 | 1 | 0.0035 | 0.0042 | 0.0060 | 0.0081 | 0.0115 | 0.0151 | 55% |
| Np–F | 2.309 | 1 | 0.0037 | 0.0045 | 0.0064 | 0.0087 | 0.0124 | 0.0162 | 62% |
| Np–F | 2.318 | 1 | 0.0033 | 0.0037 | 0.0050 | 0.0066 | 0.0094 | 0.0122 | 69% |
| Np–F | 2.319 | 1 | 0.0034 | 0.0038 | 0.0051 | 0.0068 | 0.0096 | 0.0125 | 69% |
| Np–F | 2.322 | 1 | 0.0032 | 0.0035 | 0.0047 | 0.0062 | 0.0086 | 0.0112 | 79% |
| Np–F | 2.328 | 1 | 0.0032 | 0.0037 | 0.0051 | 0.0068 | 0.0096 | 0.0125 | 78% |
| Np–F | 2.330 | 1 | 0.0034 | 0.0038 | 0.0052 | 0.0069 | 0.0097 | 0.0127 | 69% |
| Np–F | 2.336 | 1 | 0.0037 | 0.0042 | 0.0058 | 0.0078 | 0.0111 | 0.0144 | 69% |
| Np–F | 2.349 | 1 | 0.0034 | 0.0040 | 0.0055 | 0.0074 | 0.0104 | 0.0136 | 67% |
| Np–F | 2.369 | 1 | 0.0039 | 0.0047 | 0.0069 | 0.0095 | 0.0137 | 0.0179 | 64% |
| Np–F | 2.395 | 1 | 0.0033 | 0.0040 | 0.0058 | 0.0079 | 0.0112 | 0.0147 | 66% |
| Np–F | 2.429 | 1 | 0.0041 | 0.0051 | 0.0077 | 0.0107 | 0.0155 | 0.0203 | 66% |
| Np–F | 2.572 | 1 | 0.0067 | 0.0122 | 0.0216 | 0.0316 | 0.0468 | 0.0621 | 23% |

Where a shell is narrow, a measurement sees its thermal σ² and the static variance of its lengths added together. By kind, and split at any gap of over 0.2 Å, these are:

| Pair | Contacts in the primitive cell | Mean length (Å) | Static variance (Å²) | Thermal σ² at 20 K (Å²) | At 300 K | Range of lengths (Å) | Range of σ² at 300 K |
| --- | --- | --- | --- | --- | --- | --- | --- |
| Ge–F | 14 | 2.008 | 0.0180 | 0.0042 | 0.0115 | 1.806 to 2.344 | 0.0025 to 0.0354 |
| Np–F | 38 | 2.279 | 0.0087 | 0.0033 | 0.0071 | 2.070 to 2.572 | 0.0025 to 0.0316 |

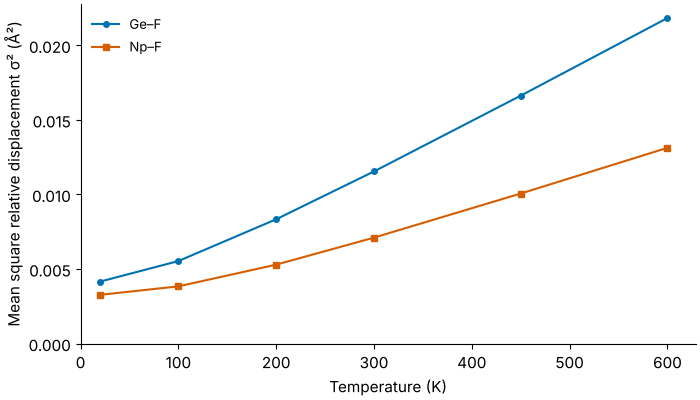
The mean σ² of each kind of near contact in F2. A stiff bond has a small value that rises slowly.

#### Pair distribution

Every pair within 13.5 Å adds a Gaussian of variance σ² at its distance. With ρᵢⱼ(r) the pairs of two elements per Å and per atom, each counted from both of its atoms, ρ the atoms per Å³ and w an element's weight, G(r) = Σ wᵢ·wⱼ·ρᵢⱼ(r)/(⟨w⟩²·r) − 4πr·ρ. Here ρ = 1/17.191. For X-rays w is taken as the atomic number, and for neutrons it is the natural element's scattering length in pymatgen's table. At 300 K, in 1/Å²:

| r (Å) | X-rays | neutrons |
| --- | --- | --- |
| 1.20 | −0.88 | −0.88 |
| 1.30 | −0.95 | −0.95 |
| 1.40 | −1.02 | −1.02 |
| 1.50 | −1.10 | −1.10 |
| 1.60 | −1.17 | −1.17 |
| 1.70 | −1.22 | −1.20 |
| 1.80 | −1.02 | −0.74 |
| 1.90 | −0.71 | −0.10 |
| 2.00 | −0.44 | −0.03 |
| 2.10 | 0.48 | 0.47 |
| 2.20 | 2.11 | 1.74 |
| 2.30 | 3.78 | 3.13 |
| 2.40 | 0.87 | 0.79 |
| 2.50 | −1.05 | −0.42 |
| 2.60 | −1.38 | −0.02 |
| 2.70 | −1.38 | 0.48 |
| 2.80 | −1.46 | 0.47 |
| 2.90 | −1.59 | 0.10 |
| 3.00 | −1.74 | −0.33 |
| 3.10 | −1.85 | −0.66 |
| 3.20 | −1.93 | −0.87 |
| 3.30 | −1.99 | −1.01 |
| 3.40 | −2.04 | −1.14 |
| 3.50 | −2.08 | −1.26 |
| 3.60 | −2.07 | −1.33 |
| 3.70 | −1.97 | −1.28 |
| 3.80 | −1.45 | −1.07 |
| 3.90 | −0.01 | −0.62 |
| 4.00 | −0.11 | −0.28 |
| 4.10 | 0.79 | 0.59 |
| 4.20 | 1.95 | 1.44 |
| 4.30 | 2.77 | 1.68 |
| 4.40 | 5.02 | 1.87 |
| 4.50 | 8.10 | 2.04 |
| 4.60 | 4.96 | 1.25 |
| 4.70 | 0.81 | 0.42 |
| 4.80 | −0.36 | 0.10 |
| 4.90 | −0.76 | −0.07 |
| 5.00 | −1.09 | −0.22 |
| 5.10 | −1.28 | −0.30 |
| 5.20 | −1.23 | −0.32 |
| 5.30 | −0.93 | −0.28 |
| 5.40 | −0.55 | −0.24 |
| 5.50 | −0.45 | −0.27 |
| 5.60 | −0.75 | −0.39 |
| 5.70 | −1.05 | −0.48 |
| 5.80 | −0.94 | −0.45 |
| 5.90 | −0.27 | −0.32 |
| 6.00 | 0.71 | −0.16 |
| 6.10 | 1.32 | 0.01 |
| 6.20 | 1.26 | 0.17 |
| 6.30 | 0.65 | 0.31 |
| 6.40 | −0.02 | 0.39 |
| 6.50 | −0.31 | 0.43 |
| 6.60 | −0.36 | 0.39 |
| 6.70 | −0.56 | 0.19 |
| 6.80 | −0.95 | −0.12 |
| 6.90 | −1.44 | −0.38 |
| 7.00 | −1.75 | −0.54 |
| 7.10 | −1.72 | −0.62 |
| 7.20 | −1.43 | −0.60 |
| 7.30 | −1.25 | −0.53 |
| 7.40 | −1.36 | −0.48 |
| 7.50 | −1.48 | −0.44 |
| 7.60 | −1.40 | −0.42 |
| 7.70 | −1.09 | −0.37 |
| 7.80 | −0.62 | −0.26 |
| 7.90 | −0.18 | −0.13 |
| 8.00 | 0.01 | −0.07 |

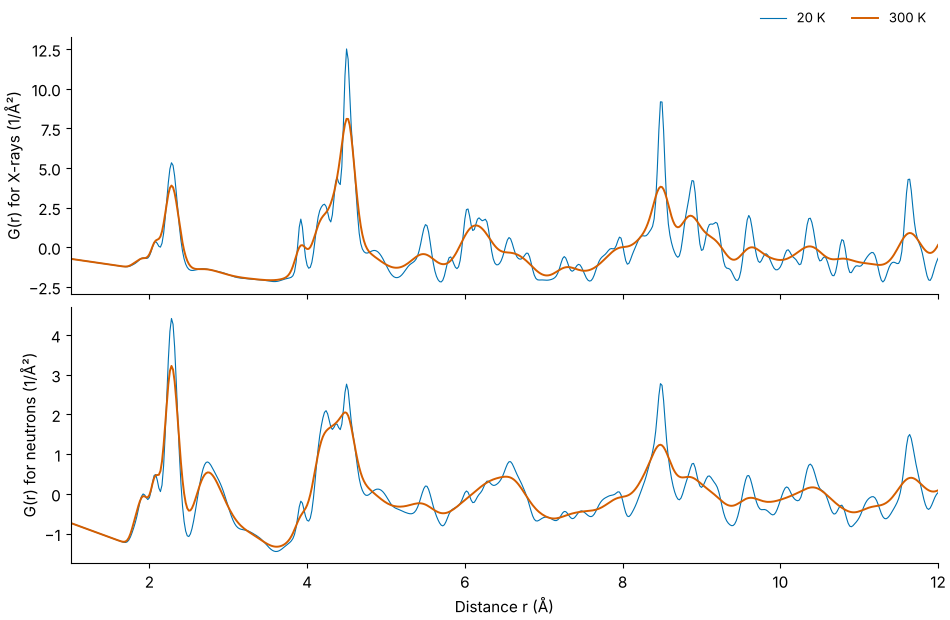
The reduced pair distribution function of F2 at 20 and 300 K, weighted for X-rays and for neutrons. The peaks' widths come from harmonic vibration alone, with no instrument's blur.

#### Kinetic energies and isotopes

An atom's kinetic energy K is half of its share of every mode's energy, and its mean force constant is its mass times its mean square angular frequency. K exceeds the classical 3kT/2 by an amount that, when hot, goes as the force constant over the mass, so among one element's sites the stiffest draws the heavy isotopes most. Modes too soft to count elsewhere are given their classical energy here. For a nominal isotope one unit heavier than the element's mean mass m, whether or not it has one, ln β = (K/kT − 3/2)/(m + 1), to first order in the mass. For the first site below at 300 K that is (44.337/25.852 − 1.5)/(19.00 + 1) = 10.75×10⁻³. Between two phases at equilibrium the difference of their 1000 ln β is the vibrational part of the fractionation, per thousand. In the heaviest elements the nucleus's size matters more.

| Element | Atoms | Nearest neighbour (Å) | K at 20 K (meV) | K at 300 K | K at 600 K | Force constant (N/m) | 1000 ln β at 300 K | At 600 K |
| --- | --- | --- | --- | --- | --- | --- | --- | --- |
| F | 1 | 1.881 | 22.276 | 44.337 | 80.470 | 89 | 10.75 | 2.82 |
| F | 1 | 2.117 | 20.591 | 43.353 | 79.928 | 72 | 8.85 | 2.29 |
| F | 1 | 2.298 | 19.676 | 42.596 | 79.512 | 59 | 7.38 | 1.89 |
| F | 1 | 1.916 | 20.875 | 43.509 | 80.010 | 75 | 9.15 | 2.37 |
| F | 1 | 2.298 | 21.386 | 43.126 | 79.785 | 68 | 8.41 | 2.16 |
| F | 1 | 1.987 | 20.382 | 43.174 | 79.828 | 69 | 8.50 | 2.20 |
| F | 1 | 2.096 | 21.249 | 44.081 | 80.335 | 85 | 10.26 | 2.69 |
| F | 1 | 2.072 | 21.390 | 44.507 | 80.580 | 93 | 11.08 | 2.92 |
| F | 1 | 2.275 | 21.414 | 43.392 | 79.934 | 72 | 8.92 | 2.30 |
| F | 1 | 2.270 | 22.722 | 43.870 | 80.182 | 80 | 9.85 | 2.54 |
| F | 1 | 1.806 | 23.131 | 45.513 | 81.159 | 111 | 13.03 | 3.48 |
| F | 1 | 2.156 | 20.576 | 43.079 | 79.774 | 68 | 8.32 | 2.14 |
| F | 1 | 2.285 | 23.107 | 43.982 | 80.236 | 82 | 10.07 | 2.59 |
| F | 1 | 2.292 | 23.408 | 44.339 | 80.429 | 88 | 10.76 | 2.78 |
| F | 1 | 2.098 | 21.699 | 43.298 | 79.877 | 71 | 8.74 | 2.24 |
| F | 1 | 2.234 | 20.775 | 43.307 | 79.895 | 71 | 8.76 | 2.26 |
| F | 1 | 2.260 | 22.443 | 43.842 | 80.172 | 80 | 9.80 | 2.53 |
| F | 1 | 2.294 | 19.722 | 42.747 | 79.594 | 62 | 7.68 | 1.97 |
| F | 1 | 2.244 | 21.565 | 43.376 | 79.921 | 72 | 8.89 | 2.29 |
| F | 1 | 1.972 | 20.358 | 43.106 | 79.789 | 68 | 8.37 | 2.16 |
| F | 1 | 2.248 | 23.398 | 44.171 | 80.345 | 85 | 10.43 | 2.70 |
| F | 1 | 1.919 | 21.218 | 43.780 | 80.161 | 80 | 9.67 | 2.52 |
| F | 1 | 2.076 | 21.157 | 44.306 | 80.468 | 89 | 10.69 | 2.82 |
| F | 1 | 2.070 | 21.298 | 44.483 | 80.569 | 93 | 11.04 | 2.91 |
| F | 1 | 2.070 | 20.346 | 42.892 | 79.669 | 64 | 7.96 | 2.04 |
| F | 1 | 1.921 | 23.131 | 44.227 | 80.387 | 86 | 10.54 | 2.74 |
| F | 1 | 2.256 | 23.678 | 44.197 | 80.353 | 85 | 10.48 | 2.71 |
| F | 1 | 1.906 | 22.450 | 44.119 | 80.336 | 85 | 10.33 | 2.69 |
| Ge | 1 | 1.881 | 15.764 | 41.744 | 79.089 | 179 | 1.56 | 0.40 |
| Ge | 1 | 1.906 | 15.943 | 41.920 | 79.183 | 190 | 1.65 | 0.43 |
| Ge | 1 | 1.806 | 14.179 | 41.663 | 79.074 | 178 | 1.52 | 0.40 |
| Ge | 1 | 1.921 | 14.326 | 41.299 | 78.851 | 151 | 1.32 | 0.34 |
| Np | 1 | 2.200 | 11.767 | 40.359 | 78.360 | 304 | not calculated | not calculated |
| Np | 1 | 2.256 | 11.372 | 40.280 | 78.318 | 288 | not calculated | not calculated |
| Np | 1 | 2.213 | 11.511 | 40.311 | 78.334 | 294 | not calculated | not calculated |
| Np | 1 | 2.072 | 11.729 | 40.717 | 78.559 | 382 | not calculated | not calculated |
| Np | 1 | 2.070 | 11.579 | 40.717 | 78.562 | 383 | not calculated | not calculated |

### Limits

As a test, six supercells were drawn from the harmonic phonons' own distribution of displacements, with zero-point motion. This is the rms force that the harmonic constants miss in them, as a share of the whole, at the first of 100, 300 and 600 K where it passes 40%. A large share need not shift an element's mean frequency much.

| T (K) | All atoms of F2 | F | Ge | Np |
| --- | --- | --- | --- | --- |
| 300 | 46% | 45% | 55% | 42% |

The motion is harmonic, so the peaks are symmetric. These values have no error bar of their own. For these phonons DFT's structure of F2 was relaxed afresh in PET-OMat, which changed it by 11.0% in volume and up to 0.62 Å in an atom's place. The phonons are those of the result, which can differ from the search's structure too. The potential has no spins, so magnetic order, its heat capacity and its coupling to the lattice are left out. In F2 46% of the rms force at 300 K isn't harmonic, so its values at that temperature and above are rough. No separate long-range electric term is added to the phonons, so the splitting of longitudinal from transverse optical modes is missing at Γ and rough near it.

## Optical properties of Np5Ge4F28 in polymorph F2

Values are for ordering F2-1 (P1) alone. It stands for 100% of this polymorph's weight at 300 K, which includes any orderings that have no DFT of their own.

#### Set-up

The cell has 37 atoms, and these vectors in Å, which fix the axes x, y and z and all fractional coordinates: a₁ = (8.3136, -0.1941, -0.0900); a₂ = (-0.5099, 8.0532, 0.4298); a₃ = (-1.1302, -0.0972, 8.5793). The ground state is that of r²SCAN+rVV10 in VASP, at 600 eV on a 2×2×2 mesh, with 327 valence electrons. A Hubbard U − J of 5.3 eV on the f shell of Np is added, as calculated in VASP for this composition, chosen within the range tried to match HSE06's gap, and the structure is kept as it was relaxed, without a U and with the relaxation's own spins. The spins are in the lowest collinear order that was found for a cell of 37 atoms, with opposed sublattices.

```
       N       E                     dE             d eps       ncg     rms          rms(c)
DAV:   1     0.743490010086E+04    0.74349E+04   -0.13819E+05  9275   0.356E+03
DAV:   2     0.197513134616E+04   -0.54598E+04   -0.49259E+04  7520   0.138E+03
DAV:   3    -0.124831780445E+03   -0.21000E+04   -0.18143E+04  9784   0.517E+02
DAV:   4    -0.689115014674E+03   -0.56428E+03   -0.52146E+03 10488   0.278E+02
DAV:   5    -0.745511826924E+03   -0.56397E+02   -0.55619E+02 11536   0.110E+02
DAV:   6    -0.749272319294E+03   -0.37605E+01   -0.37259E+01 12792   0.274E+01    0.399E+01
DAV:   7    -0.646596767718E+03    0.10268E+03   -0.24243E+01  9320   0.334E+01    0.383E+01
DAV:   8    -0.649998426523E+03   -0.34017E+01   -0.26843E+00 11520   0.721E+00    0.352E+01
DAV:   9    -0.654117954310E+03   -0.41195E+01   -0.72703E+01 12624   0.533E+01    0.185E+01
DAV:  10    -0.657814993222E+03   -0.36970E+01   -0.88051E+00  9728   0.162E+01    0.170E+01
DAV:  11    -0.660352220318E+03   -0.25372E+01   -0.16255E+00 12136   0.123E+01    0.133E+01
DAV:  12    -0.662775135172E+03   -0.24229E+01   -0.37535E+00 12424   0.210E+01    0.628E+00
DAV:  13    -0.662743574289E+03    0.31561E-01   -0.98362E-01 10104   0.893E+00    0.548E+00
DAV:  14    -0.662958868179E+03   -0.21529E+00   -0.59433E-01 13360   0.885E+00    0.312E+00
DAV:  15    -0.663036123324E+03   -0.77255E-01   -0.21883E-01 11296   0.415E+00    0.201E+00
DAV:  16    -0.663088333977E+03   -0.52211E-01   -0.11335E-01 10816   0.173E+00    0.184E+00
DAV:  17    -0.663178104810E+03   -0.89771E-01   -0.28784E-02 13456   0.133E+00    0.144E+00
DAV:  18    -0.663253160296E+03   -0.75055E-01   -0.31941E-02 12552   0.249E+00    0.115E+00
DAV:  19    -0.663381444713E+03   -0.12828E+00   -0.41495E-02 13576   0.208E+00    0.948E-01
DAV:  20    -0.663457629971E+03   -0.76185E-01   -0.31029E-02 11800   0.133E+00    0.902E-01
DAV:  21    -0.663472147259E+03   -0.14517E-01   -0.16372E-02  8864   0.504E-01    0.898E-01
DAV:  22    -0.663473799430E+03   -0.16522E-02   -0.20362E-03 11464   0.162E-01    0.886E-01
DAV:  23    -0.663495319749E+03   -0.21520E-01   -0.50337E-04 11776   0.295E-01    0.897E-01
DAV:  24    -0.663758362227E+03   -0.26304E+00   -0.70656E-02 12776   0.330E+00    0.737E-01
DAV:  25    -0.663758783415E+03   -0.42119E-03   -0.33629E-02  7968   0.669E-01    0.723E-01
DAV:  26    -0.663762880385E+03   -0.40970E-02   -0.22491E-03 10896   0.228E-01    0.728E-01
DAV:  27    -0.663763334197E+03   -0.45381E-03   -0.29305E-04 10880   0.685E-02    0.727E-01
DAV:  28    -0.663796937584E+03   -0.33603E-01   -0.14023E-03 12448   0.493E-01    0.686E-01
DAV:  29    -0.663892622758E+03   -0.95685E-01   -0.11812E-02 12976   0.136E+00    0.665E-01
DAV:  30    -0.664043166080E+03   -0.15054E+00   -0.38553E-02 12728   0.211E+00    0.624E-01
DAV:  31    -0.664099739089E+03   -0.56573E-01   -0.35499E-02 12384   0.923E-01    0.635E-01
DAV:  32    -0.664110339946E+03   -0.10601E-01   -0.79583E-03  9360   0.304E-01    0.641E-01
DAV:  33    -0.664122831884E+03   -0.12492E-01   -0.59577E-04 11368   0.184E-01    0.633E-01
DAV:  34    -0.664242049268E+03   -0.11922E+00   -0.31405E-02 12464   0.197E+00    0.605E-01
DAV:  35    -0.664289656762E+03   -0.47607E-01   -0.24882E-02 12640   0.973E-01    0.613E-01
DAV:  36    -0.664289256550E+03    0.40021E-03   -0.86715E-03  9760   0.475E-01    0.581E-01
DAV:  37    -0.664325530105E+03   -0.36274E-01   -0.49471E-03 12608   0.846E-01    0.523E-01
DAV:  38    -0.664396339838E+03   -0.70810E-01   -0.36241E-02 13120   0.223E+00    0.546E-01
DAV:  39    -0.664433089734E+03   -0.36750E-01   -0.27634E-02 12712   0.111E+00    0.549E-01
DAV:  40    -0.664436011211E+03   -0.29215E-02   -0.97379E-03  9920   0.691E-01    0.447E-01
DAV:  41    -0.664474079621E+03   -0.38068E-01   -0.17731E-02 12240   0.156E+00    0.385E-01
DAV:  42    -0.664481964367E+03   -0.78847E-02   -0.10922E-02 11120   0.414E-01    0.334E-01
DAV:  43    -0.664495996013E+03   -0.14032E-01   -0.42482E-03 12328   0.762E-01    0.299E-01
DAV:  44    -0.664502874052E+03   -0.68780E-02   -0.57407E-03 12520   0.531E-01    0.292E-01
DAV:  45    -0.664506083811E+03   -0.32098E-02   -0.29557E-03 10880   0.234E-01    0.257E-01
DAV:  46    -0.664514138448E+03   -0.80546E-02   -0.20377E-03 11536   0.436E-01    0.199E-01
DAV:  47    -0.664518777952E+03   -0.46395E-02   -0.27072E-03 12168   0.403E-01    0.183E-01
DAV:  48    -0.664525120219E+03   -0.63423E-02   -0.29336E-03 12328   0.495E-01    0.154E-01
DAV:  49    -0.664525329053E+03   -0.20883E-03   -0.20820E-03 11064   0.378E-01    0.133E-01
DAV:  50    -0.664528541419E+03   -0.32124E-02   -0.16568E-03 12296   0.283E-01    0.123E-01
DAV:  51    -0.664529333205E+03   -0.79179E-03   -0.84081E-04  8600   0.103E-01    0.119E-01
DAV:  52    -0.664530109511E+03   -0.77631E-03   -0.82663E-05  8504   0.771E-02    0.116E-01
DAV:  53    -0.664528669707E+03    0.14398E-02   -0.14428E-04  8472   0.156E-01    0.122E-01
DAV:  54    -0.664532675261E+03   -0.40056E-02   -0.70302E-04 11144   0.363E-01    0.103E-01
DAV:  55    -0.664534157733E+03   -0.14825E-02   -0.48807E-04 11920   0.165E-01    0.100E-01
DAV:  56    -0.664535105792E+03   -0.94806E-03   -0.24906E-04 10504   0.157E-01    0.995E-02
DAV:  57    -0.664538313289E+03   -0.32075E-02   -0.78528E-04 11456   0.322E-01    0.935E-02
DAV:  58    -0.664539889252E+03   -0.15760E-02   -0.70565E-04 11664   0.197E-01    0.987E-02
DAV:  59    -0.664540355165E+03   -0.46591E-03   -0.33781E-04  8240   0.914E-02    0.102E-01
DAV:  60    -0.664540816532E+03   -0.46137E-03   -0.77672E-05  6368   0.505E-02    0.101E-01
DAV:  61    -0.664540895406E+03   -0.78874E-04   -0.47930E-05  5736   0.264E-02    0.102E-01
DAV:  62    -0.664541320370E+03   -0.42496E-03   -0.63984E-06  4552   0.573E-02    0.978E-02
DAV:  63    -0.664539362696E+03    0.19577E-02   -0.17475E-04  8912   0.191E-01    0.104E-01
DAV:  64    -0.664540841670E+03   -0.14790E-02   -0.10467E-04  7904   0.144E-01    0.984E-02
DAV:  65    -0.664542113674E+03   -0.12720E-02   -0.80927E-05  7160   0.106E-01    0.947E-02
DAV:  66    -0.664544844033E+03   -0.27304E-02   -0.45180E-04 10080   0.248E-01    0.910E-02
DAV:  67    -0.664548545205E+03   -0.37012E-02   -0.12059E-03 11080   0.339E-01    0.871E-02
DAV:  68    -0.664549373186E+03   -0.82798E-03   -0.67856E-04  9640   0.111E-01    0.922E-02
DAV:  69    -0.664548885520E+03    0.48767E-03   -0.10471E-04  6640   0.698E-02    0.948E-02
DAV:  70    -0.664549245509E+03   -0.35999E-03   -0.11991E-05  5168   0.482E-02    0.936E-02
DAV:  71    -0.664554686631E+03   -0.54411E-02   -0.21572E-03 11320   0.557E-01    0.896E-02
DAV:  72    -0.664553255210E+03    0.14314E-02   -0.46559E-04 10856   0.198E-01    0.939E-02
DAV:  73    -0.664553336714E+03   -0.81504E-04   -0.70299E-05  6456   0.499E-02    0.955E-02
DAV:  74    -0.664553696997E+03   -0.36028E-03   -0.20349E-05  5744   0.407E-02    0.954E-02
DAV:  75    -0.664553814777E+03   -0.11778E-03   -0.27644E-05  5112   0.203E-02    0.968E-02
DAV:  76    -0.664553880653E+03   -0.65876E-04   -0.49311E-06  4560   0.121E-02    0.970E-02
DAV:  77    -0.664553187241E+03    0.69341E-03   -0.17574E-04  8768   0.176E-01    0.917E-02
DAV:  78    -0.664552501197E+03    0.68604E-03   -0.11482E-04  8728   0.114E-01    0.946E-02
DAV:  79    -0.664552042997E+03    0.45820E-03   -0.62464E-05  7848   0.535E-02    0.940E-02
DAV:  80    -0.664550658269E+03    0.13847E-02   -0.13137E-04  8656   0.141E-01    0.100E-01
DAV:  81    -0.664546679139E+03    0.39791E-02   -0.10981E-03 10880   0.391E-01    0.115E-01
DAV:  82    -0.664545524675E+03    0.11545E-02   -0.11275E-03 11376   0.266E-01    0.104E-01
DAV:  83    -0.664545822770E+03   -0.29809E-03   -0.43163E-04  7040   0.774E-02    0.983E-02
DAV:  84    -0.664546481805E+03   -0.65904E-03   -0.38729E-05  6152   0.683E-02    0.101E-01
DAV:  85    -0.664547662044E+03   -0.11802E-02   -0.19852E-04  8576   0.118E-01    0.103E-01
DAV:  86    -0.664547936029E+03   -0.27399E-03   -0.87258E-05  7096   0.400E-02    0.107E-01
DAV:  87    -0.664547751015E+03    0.18501E-03   -0.11596E-05  4744   0.379E-02    0.107E-01
DAV:  88    -0.664549007747E+03   -0.12567E-02   -0.82795E-05  7480   0.138E-01    0.109E-01
DAV:  89    -0.664549312484E+03   -0.30474E-03   -0.62252E-05  7480   0.380E-02    0.111E-01
DAV:  90    -0.664549535567E+03   -0.22308E-03   -0.76816E-06  4576   0.295E-02    0.113E-01
DAV:  91    -0.664549939285E+03   -0.40372E-03   -0.14791E-05  4856   0.506E-02    0.115E-01
DAV:  92    -0.664550634931E+03   -0.69565E-03   -0.81110E-05  8200   0.873E-02    0.112E-01
DAV:  93    -0.664550948471E+03   -0.31354E-03   -0.80102E-05  7488   0.411E-02    0.113E-01
DAV:  94    -0.664550994387E+03   -0.45916E-04   -0.23921E-05  5160   0.193E-02    0.114E-01
DAV:  95    -0.664550929243E+03    0.65144E-04   -0.18942E-06  3872   0.122E-02    0.114E-01
DAV:  96    -0.664550814260E+03    0.11498E-03   -0.55703E-07  3712   0.125E-02    0.114E-01
DAV:  97    -0.664550411267E+03    0.40299E-03   -0.12332E-05  4912   0.529E-02    0.117E-01
DAV:  98    -0.664550710911E+03   -0.29964E-03   -0.25954E-05  5808   0.835E-02    0.115E-01
DAV:  99    -0.664550398616E+03    0.31229E-03   -0.81404E-06  4480   0.575E-02    0.115E-01
DAV: 100    -0.664550417019E+03   -0.18402E-04   -0.18442E-05  4704   0.147E-02    0.114E-01
DAV: 101    -0.664550797484E+03   -0.38047E-03   -0.44837E-06  3752   0.465E-02    0.118E-01
DAV: 102    -0.664555425266E+03   -0.46278E-02   -0.16494E-03 11138   0.475E-01    0.105E-01
DAV: 103    -0.664557851748E+03   -0.24265E-02   -0.11582E-03 11224   0.272E-01    0.113E-01
DAV: 104    -0.664559551979E+03   -0.17002E-02   -0.57214E-04 10782   0.184E-01    0.127E-01
DAV: 105    -0.664562076169E+03   -0.25242E-02   -0.46884E-04 10264   0.255E-01    0.131E-01
DAV: 106    -0.664564452715E+03   -0.23765E-02   -0.74662E-04 10736   0.242E-01    0.136E-01
DAV: 107    -0.664563838544E+03    0.61417E-03   -0.51159E-04  7799   0.124E-01    0.145E-01
DAV: 108    -0.664563241433E+03    0.59711E-03   -0.48761E-05  6704   0.699E-02    0.141E-01
DAV: 109    -0.664564781968E+03   -0.15405E-02   -0.12095E-04  7328   0.177E-01    0.139E-01
DAV: 110    -0.664564808684E+03   -0.26716E-04   -0.57711E-05  6024   0.274E-02    0.141E-01
DAV: 111    -0.664565628999E+03   -0.82031E-03   -0.44919E-05  6208   0.890E-02    0.142E-01
DAV: 112    -0.664572210353E+03   -0.65814E-02   -0.34563E-03 11400   0.698E-01    0.144E-01
DAV: 113    -0.664572195669E+03    0.14683E-04   -0.10605E-03  7591   0.108E-01    0.159E-01
DAV: 114    -0.664572732099E+03   -0.53643E-03   -0.55542E-05  6093   0.760E-02    0.160E-01
DAV: 115    -0.664572725923E+03    0.61765E-05   -0.49755E-05  6344   0.264E-02
   1 F= -.66457273E+03 E0= -.66457273E+03  d E =-.260835E-12  mag=     9.0000
```

Its density was then held while many empty bands were found on other meshes. ε₂ is the sum of the squared dipoles of all the vertical transitions at each energy, broadened by Gaussians of 0.1 eV, since tetrahedra need too much memory in so large a cell. This treats electrons and holes as independent, so it has no excitons, no local fields and no transitions that need a phonon. These are the optical run's main settings.

```
ENCUT = 600
NBANDS = 337
ISMEAR = 0
SIGMA = 0.1
ISPIN = 2
LDAU = True
LDAUL = -1 -1 3
LDAUU = 0.0 0.0 5.3
METAGGA = R2SCAN
LUSE_VDW = True
BPARAM = 11.95
CPARAM = 0.0093
ICHARG = 11
LOPTICS = True
OMEGAMAX = 120
NEDOS = 12001
CSHIFT = 1e-06
```

#### Convergence

On the 2×2×2 mesh VASP's real part begins with the static tensor:

```
  frequency dependent      REAL DIELECTRIC FUNCTION (independent particle, no local field effects) density-density
     E(ev)        X           Y           Z
    0.000000    2.636972    2.732258    2.580083
```

On the 3×3×3 mesh VASP's real part begins with the static tensor:

```
  frequency dependent      REAL DIELECTRIC FUNCTION (independent particle, no local field effects) density-density
     E(ev)        X           Y           Z
    0.000000    2.636589    2.732008    2.579529
```

| Mesh | Distinct points | Bands | Complete to (eV) | Least direct gap (eV) | ε₁(0) along x | Along y | Along z | Mean |
| --- | --- | --- | --- | --- | --- | --- | --- | --- |
| 2×2×2 | 8 | 352 | 26.38 | 3.395 | 2.637 | 2.732 | 2.580 | 2.650 |
| 3×3×3 | 14 | 352 | 26.4 | 3.411 | 2.636 | 2.732 | 2.579 | 2.649 |

A run is complete up to its top band's lowest level, measured from the valence top. VASP rounds the number of bands up to suit its processors, so two meshes can have unlike numbers. The finer mesh is the one used from here on. As a check, the static limit was also summed directly from the dipoles at the mesh's points, as ε = 1 + (8π e²/V) Σ w r²/ΔE, where r² is the squared dipole as a mean over x, y and z, with e² = 14.400 eV Å, V = 573.17 Å³ and w each point's weight with its spins. That gives 2.649, against 2.649 from VASP. Up to 24 eV, where both runs are complete, this sum is 2.471 on the coarser mesh and 2.470 on the finer. The table shows how this sum and the oscillator strengths build up with the transitions' energy.

| Up to (eV) | ε₁(0) so far | Electrons' worth of strength |
| --- | --- | --- |
| 4 | 1.010 | 0.06 |
| 5 | 1.029 | 0.22 |
| 6 | 1.138 | 1.68 |
| 7 | 1.306 | 4.63 |
| 8 | 1.468 | 8.38 |
| 9 | 1.612 | 12.72 |
| 10 | 1.741 | 17.57 |
| 11 | 1.869 | 23.42 |
| 12 | 1.988 | 29.96 |
| 14 | 2.164 | 42.15 |
| 16 | 2.263 | 51.28 |
| 18 | 2.326 | 58.89 |
| 20 | 2.382 | 67.25 |
| 22 | 2.429 | 75.82 |
| 24 | 2.470 | 84.91 |
| 26 | 2.533 | 101.29 |
| 28 | 2.585 | 117.04 |
| 30 | 2.620 | 129.18 |
| all | 2.649 | 143.48 |

A complete set of bands would give about the cell's 327 electrons, so 184 are missing, all in transitions above 26.4 eV. One electron's strength at the energy ΔE adds (4π e² ħ²/mV)/ΔE² = 2.41 eV²/ΔE² to the static permittivity. So the permittivity here is too low, by at most 184 × 2.41/26.4² = 0.63, and by less as far as those transitions lie higher.

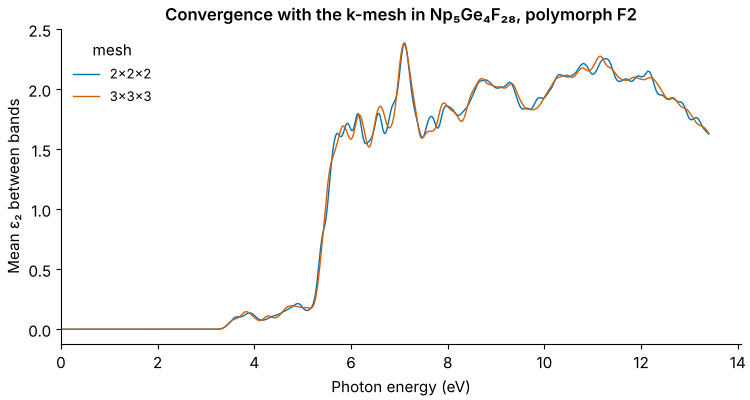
The mean ε₂ of transitions between bands on each k-mesh, as calculated, with no shift and no further smoothing.

#### The gap

The band edges were sought on the finer mesh and in a further run at the held density, at Γ and at the points where the band edges lay without a U. These are VASP's levels in eV round the gap, where the edges and the least direct gap lie.

```
 spin component 1
 k-point     1 :       0.0000    0.3333    0.3333
  band No.  band energies     occupation
    167       1.0720      1.00000
    168       1.3162      1.00000
    169       4.7274      0.00000
    170       4.7608      0.00000
 spin component 1
 k-point     2 :       0.5000    0.0000    0.0000
  band No.  band energies     occupation
    167       1.1502      1.00000
    168       1.2093      1.00000
    169       4.7097      0.00000
    170       4.7817      0.00000
 spin component 1
 k-point     3 :       0.0000    0.0000    0.5000
  band No.  band energies     occupation
    167       1.0959      1.00000
    168       1.3137      1.00000
    169       4.7168      0.00000
    170       4.7583      0.00000
```

So r²SCAN+rVV10+U has the valence top at (0, 0.333, 0.333), spin 1 and the conduction bottom at (0.5, 0, 0), spin 1, and its gap is 4.7097 − 1.3162 = 3.393 eV. The least direct gap is 3.403 eV, at (0, 0, 0.5), spin 1.

The gap wasn't corrected in a hybrid functional, because the electrons didn't settle. All that follows has r²SCAN+rVV10+U's gap, which is probably too narrow.

Heavy atoms' orbitals make up part of the band edges, so r²SCAN+U was also run with spinors and spin–orbit coupling, self-consistently on a 2×2×2 mesh with the points where the band edges lay without a U added, and with the spins along z. These are the edges without the coupling, and then with it, where each level holds one electron.

```
 spin component 1
 k-point     7 :       0.0000    0.5000    0.5000
  band No.  band energies     occupation
    167       1.0583      1.00000
    168       1.3454      1.00000
    169       4.7137      0.00000
    170       4.7521      0.00000
 spin component 1
 k-point     6 :       0.5000    0.0000    0.5000
  band No.  band energies     occupation
    167       1.1284      1.00000
    168       1.2311      1.00000
    169       4.6928      0.00000
    170       4.7707      0.00000
```

```
 k-point     7 :       0.0000    0.5000    0.5000
  band No.  band energies     occupation
    324       1.0543      1.00000
    325       1.0764      1.00000
    326       1.3343      1.00000
    327       1.3489      1.00000
    328       4.5900      0.00000
    329       4.6458      0.00000
    330       4.7457      0.00000
    331       4.8062      0.00000
```

The gap goes from 4.6928 − 1.3454 = 3.347 eV to 4.5900 − 1.3489 = 3.241 eV, a change of -0.106 eV. The spectrum below leaves the coupling out.

#### Which transitions are allowed

A transition's oscillator strength along an axis is f = ΔE |r|² / (ħ²/2m), with r the dipole between its two states, read from VASP's file WAVEDER. It is added up over degenerate levels, for one spin. ħ²/2m is 3.810 eV Å². Here and below, physical constants are CODATA's. V1 is the highest filled band and C1 the lowest empty one. Here a transition counts as allowed if f reaches 0.05 along some axis, as forbidden if it stays under 0.001, and as weak in between. These are the lowest at the points of the further run, among those from at most the 11 highest filled bands to at most the 7 lowest empty ones, with r²SCAN+rVV10+U's own energies.

At (0, 0.333, 0.333):

| ΔE (eV) | Spin | From | To | r² along x, y, z (Å²) | f along x | f along y | f along z | Kind |
| --- | --- | --- | --- | --- | --- | --- | --- | --- |
| 3.411 | 1 | V1 (Ge s 42%, F p 40% and Ge p 12%) | C1 (Np f 94%) | 0.0027, 0.0038, 0.0005 | 0.0024 | 0.0034 | 0.0004 | weak |
| 3.445 | 1 | V1 (Ge s 42%, F p 40% and Ge p 12%) | C2 (Np f 94%) | 0.0001, 0.0019, 0.0039 | 0.0001 | 0.0018 | 0.0035 | weak |
| 3.450 | 2 | V1 (Ge s 43%, F p 40% and Ge p 13%) | C1 (Np f 95%) | 0.0008, 0.0013, 0.0045 | 0.0008 | 0.0011 | 0.0041 | weak |
| 3.476 | 2 | V1 (Ge s 43%, F p 40% and Ge p 13%) | C2 (Np f 93%) | 0.0001, 0.0056, 0.0048 | 0.0001 | 0.0051 | 0.0044 | weak |
| 3.512 | 1 | V1 (Ge s 42%, F p 40% and Ge p 12%) | C3 (Np f 95%) | 0.0043, 0.0019, 0.0047 | 0.0039 | 0.0017 | 0.0043 | weak |
| 3.611 | 1 | V1 (Ge s 42%, F p 40% and Ge p 12%) | C4 (Np f 94%) | 0.0008, 0.0039, 0.0008 | 0.0007 | 0.0037 | 0.0007 | weak |
| 3.655 | 1 | V2 (F p 42%, Ge s 40% and Ge p 12%) | C1 (Np f 94%) | 0.0004, 0.0018, 0.0013 | 0.0003 | 0.0017 | 0.0013 | weak |
| 3.687 | 2 | V2 (F p 42%, Ge s 40% and Ge p 12%) | C1 (Np f 95%) | 0.0025, 0.0021, 0.0008 | 0.0024 | 0.0020 | 0.0008 | weak |
| 3.689 | 1 | V2 (F p 42%, Ge s 40% and Ge p 12%) | C2 (Np f 94%) | 0.0001, 0.0040, 0.0002 | 0.0001 | 0.0038 | 0.0002 | weak |
| 3.712 | 2 | V2 (F p 42%, Ge s 40% and Ge p 12%) | C2 (Np f 93%) | 0.0034, 0.0027, 0.0109 | 0.0033 | 0.0027 | 0.0106 | weak |
| 3.725 | 2 | V1 (Ge s 43%, F p 40% and Ge p 13%) | C3 (Np f 95%) | 0.0006, 0.0001, 0.0022 | 0.0005 | 0.0001 | 0.0022 | weak |
| 3.737 | 1 | V1 (Ge s 42%, F p 40% and Ge p 12%) | C5 (Np f 93%) | 0.0049, 0.0153, 0.0085 | 0.0048 | 0.0150 | 0.0084 | weak |

At (0.5, 0, 0):

| ΔE (eV) | Spin | From | To | r² along x, y, z (Å²) | f along x | f along y | f along z | Kind |
| --- | --- | --- | --- | --- | --- | --- | --- | --- |
| 3.500 | 1 | V1 (F p 42%, Ge s 41% and Ge p 11%) | C1 (Np f 94%) | 0.0019, 0.0004, 0.0009 | 0.0017 | 0.0004 | 0.0008 | weak |
| 3.557 | 2 | V1 (F p 42%, Ge s 42% and Ge p 12%) | C1 (Np f 95%) | 0.0006, 0.0003, 0.0102 | 0.0006 | 0.0002 | 0.0096 | weak |
| 3.559 | 1 | V2 (F p 44%, Ge s 38% and Ge p 12%) | C1 (Np f 94%) | 0.0003, 0.0206, 0.0075 | 0.0003 | 0.0192 | 0.0070 | weak |
| 3.572 | 1 | V1 (F p 42%, Ge s 41% and Ge p 11%) | C2 (Np f 95%) | 0.0004, 0.0000, 0.0022 | 0.0004 | 0.0000 | 0.0021 | weak |
| 3.577 | 2 | V1 (F p 42%, Ge s 42% and Ge p 12%) | C2 (Np f 93%) | 0.0021, 0.0061, 0.0004 | 0.0020 | 0.0057 | 0.0003 | weak |
| 3.622 | 1 | V1 (F p 42%, Ge s 41% and Ge p 11%) | C3 (Np f 95%) | 0.0055, 0.0022, 0.0002 | 0.0052 | 0.0021 | 0.0002 | weak |
| 3.631 | 1 | V2 (F p 44%, Ge s 38% and Ge p 12%) | C2 (Np f 95%) | 0.0000, 0.0038, 0.0005 | 0.0000 | 0.0037 | 0.0004 | weak |
| 3.640 | 2 | V2 (F p 44%, Ge s 39% and Ge p 12%) | C1 (Np f 95%) | 0.0000, 0.0000, 0.0000 | 0.0000 | 0.0000 | 0.0000 | forbidden |
| 3.660 | 2 | V2 (F p 44%, Ge s 39% and Ge p 12%) | C2 (Np f 93%) | 0.0009, 0.0043, 0.0034 | 0.0009 | 0.0041 | 0.0033 | weak |
| 3.681 | 1 | V2 (F p 44%, Ge s 38% and Ge p 12%) | C3 (Np f 95%) | 0.0003, 0.0004, 0.0008 | 0.0003 | 0.0003 | 0.0008 | forbidden |
| 3.721 | 1 | V1 (F p 42%, Ge s 41% and Ge p 11%) | C4 (Np f 93%) | 0.0003, 0.0001, 0.0009 | 0.0003 | 0.0001 | 0.0009 | forbidden |
| 3.742 | 1 | V3 (F p 43%, Ge s 39% and Ge p 11%) | C1 (Np f 94%) | 0.0010, 0.0000, 0.0000 | 0.0010 | 0.0000 | 0.0000 | weak |

At (0, 0, 0.5):

| ΔE (eV) | Spin | From | To | r² along x, y, z (Å²) | f along x | f along y | f along z | Kind |
| --- | --- | --- | --- | --- | --- | --- | --- | --- |
| 3.403 | 1 | V1 (Ge s 44%, F p 39% and Ge p 13%) | C1 (Np f 94%) | 0.0025, 0.0057, 0.0000 | 0.0022 | 0.0051 | 0.0000 | weak |
| 3.435 | 2 | V1 (Ge s 44%, F p 39% and Ge p 13%) | C1 (Np f 95%) | 0.0021, 0.0020, 0.0064 | 0.0019 | 0.0018 | 0.0058 | weak |
| 3.445 | 1 | V1 (Ge s 44%, F p 39% and Ge p 13%) | C2 (Np f 95%) | 0.0000, 0.0002, 0.0065 | 0.0000 | 0.0001 | 0.0058 | weak |
| 3.456 | 2 | V1 (Ge s 44%, F p 39% and Ge p 13%) | C2 (Np f 93%) | 0.0016, 0.0095, 0.0023 | 0.0014 | 0.0087 | 0.0021 | weak |
| 3.522 | 1 | V1 (Ge s 44%, F p 39% and Ge p 13%) | C3 (Np f 95%) | 0.0018, 0.0061, 0.0059 | 0.0017 | 0.0057 | 0.0055 | weak |
| 3.609 | 1 | V1 (Ge s 44%, F p 39% and Ge p 13%) | C4 (Np f 93%) | 0.0043, 0.0020, 0.0005 | 0.0041 | 0.0019 | 0.0005 | weak |
| 3.621 | 1 | V2 (F p 43%, Ge s 39% and Ge p 11%) | C1 (Np f 94%) | 0.0007, 0.0008, 0.0003 | 0.0006 | 0.0008 | 0.0003 | forbidden |
| 3.662 | 1 | V2 (F p 43%, Ge s 39% and Ge p 11%) | C2 (Np f 95%) | 0.0000, 0.0015, 0.0005 | 0.0000 | 0.0014 | 0.0005 | weak |
| 3.701 | 2 | V1 (Ge s 44%, F p 39% and Ge p 13%) | C3 (Np f 95%) | 0.0001, 0.0006, 0.0029 | 0.0001 | 0.0006 | 0.0028 | weak |
| 3.702 | 2 | V2 (F p 42%, Ge s 41% and Ge p 12%) | C1 (Np f 95%) | 0.0034, 0.0002, 0.0008 | 0.0033 | 0.0001 | 0.0008 | weak |
| 3.723 | 2 | V2 (F p 42%, Ge s 41% and Ge p 12%) | C2 (Np f 93%) | 0.0009, 0.0002, 0.0109 | 0.0009 | 0.0001 | 0.0107 | weak |
| 3.740 | 1 | V2 (F p 43%, Ge s 39% and Ge p 11%) | C3 (Np f 95%) | 0.0013, 0.0034, 0.0069 | 0.0013 | 0.0034 | 0.0068 | weak |

At Γ:

| ΔE (eV) | Spin | From | To | r² along x, y, z (Å²) | f along x | f along y | f along z | Kind |
| --- | --- | --- | --- | --- | --- | --- | --- | --- |
| 3.505 | 1 | V1 (F p 43%, Ge s 40% and Ge p 12%) | C1 (Np f 94%) | 0.0000, 0.0041, 0.0000 | 0.0000 | 0.0038 | 0.0000 | weak |
| 3.549 | 1 | V1 (F p 43%, Ge s 40% and Ge p 12%) | C2 (Np f 95%) | 0.0000, 0.0006, 0.0004 | 0.0000 | 0.0005 | 0.0004 | forbidden |
| 3.560 | 1 | V2 (F p 45%, Ge s 37% and Ge p 12%) | C1 (Np f 94%) | 0.0017, 0.0102, 0.0006 | 0.0016 | 0.0095 | 0.0006 | weak |
| 3.583 | 2 | V1 (F p 42%, Ge s 41% and Ge p 13%) | C1 (Np f 95%) | 0.0001, 0.0013, 0.0026 | 0.0001 | 0.0013 | 0.0024 | weak |
| 3.604 | 1 | V2 (F p 45%, Ge s 37% and Ge p 12%) | C2 (Np f 95%) | 0.0003, 0.0040, 0.0000 | 0.0003 | 0.0037 | 0.0000 | weak |
| 3.608 | 2 | V1 (F p 42%, Ge s 41% and Ge p 13%) | C2 (Np f 93%) | 0.0001, 0.0066, 0.0008 | 0.0001 | 0.0062 | 0.0007 | weak |
| 3.609 | 2 | V2 (F p 45%, Ge s 38% and Ge p 12%) | C1 (Np f 95%) | 0.0008, 0.0002, 0.0059 | 0.0008 | 0.0002 | 0.0056 | weak |
| 3.622 | 1 | V1 (F p 43%, Ge s 40% and Ge p 12%) | C3 (Np f 95%) | 0.0028, 0.0007, 0.0000 | 0.0026 | 0.0007 | 0.0000 | weak |
| 3.634 | 2 | V2 (F p 45%, Ge s 38% and Ge p 12%) | C2 (Np f 93%) | 0.0064, 0.0034, 0.0000 | 0.0061 | 0.0033 | 0.0000 | weak |
| 3.636 | 1 | V3 (F p 41%, Ge s 41% and Ge p 11%) | C1 (Np f 94%) | 0.0045, 0.0006, 0.0005 | 0.0043 | 0.0006 | 0.0004 | weak |
| 3.673 | 2 | V3 (Ge s 42%, F p 41% and Ge p 11%) | C1 (Np f 95%) | 0.0031, 0.0000, 0.0000 | 0.0030 | 0.0000 | 0.0000 | weak |
| 3.678 | 1 | V2 (F p 45%, Ge s 37% and Ge p 12%) | C3 (Np f 95%) | 0.0018, 0.0003, 0.0010 | 0.0018 | 0.0003 | 0.0010 | weak |

The lowest transition, at (0, 0, 0.5), goes from Ge s 44%, F p 39% and Ge p 13% to Np f 94%. It is weak, with f = 0.005 along y. None of the transitions listed is allowed.

#### The spectrum

These are rows of VASP's imaginary part, every 0.1 eV and then every 0.5, on the 3×3×3 mesh, from just under the gap, before any shift.

```
  frequency dependent IMAGINARY DIELECTRIC FUNCTION (independent particle, no local field effects) density-density
     E(ev)      X         Y         Z
    3.200000    0.000038    0.000075    0.000038
    3.300000    0.001448    0.003216    0.002327
    3.400000    0.011868    0.028768    0.025680
    3.500000    0.036708    0.076096    0.072678
    3.600000    0.063688    0.092694    0.100533
    3.700000    0.078338    0.109222    0.128818
    3.800000    0.101998    0.172016    0.156279
    3.900000    0.097895    0.173303    0.131880
    4.000000    0.076331    0.133406    0.086937
    4.100000    0.060756    0.102868    0.054373
    4.200000    0.073029    0.148130    0.050301
    4.300000    0.094226    0.168613    0.069143
    4.400000    0.092691    0.124093    0.072329
    4.500000    0.090740    0.135571    0.101131
    4.600000    0.116415    0.199606    0.143284
    4.700000    0.159211    0.238763    0.169483
    4.800000    0.197960    0.217578    0.172849
    4.900000    0.193691    0.177660    0.194739
    5.000000    0.195568    0.172550    0.174942
    5.100000    0.212184    0.195772    0.130781
    5.200000    0.237595    0.197708    0.110495
    5.300000    0.597407    0.204659    0.210391
    5.400000    1.149801    0.253833    0.698563
    5.500000    1.587322    0.294571    1.531564
    5.600000    2.079710    0.381425    1.743347
    5.700000    2.650807    0.541890    1.378091
    5.800000    2.831428    0.709894    1.478977
    5.900000    2.372892    0.926160    1.719433
    6.000000    1.863629    1.164034    1.717659
    6.100000    1.850907    1.386972    1.869451
    6.200000    1.930264    1.531590    1.841316
    6.300000    1.602379    1.582074    1.629363
    6.400000    1.372624    1.800446    1.462007
    6.500000    1.462839    2.344831    1.410414
    6.600000    1.519836    2.610018    1.419621
    6.700000    1.364082    2.647045    1.290757
    6.800000    1.218670    2.702649    1.114008
    6.900000    1.272168    2.993972    1.135992
    7.000000    1.493169    3.783451    1.240467
    7.100000    1.602472    4.219387    1.327138
    7.200000    1.476855    3.742566    1.375362
    7.300000    1.351312    3.054462    1.369996
    7.400000    1.290253    2.387993    1.306405
    7.500000    1.276493    2.131835    1.395385
    7.600000    1.349249    2.138775    1.477207
    7.700000    1.377757    2.044643    1.527281
    7.800000    1.394812    2.130073    1.719549
    7.900000    1.424188    2.266135    1.960307
    8.000000    1.428203    2.234103    1.902168
    8.100000    1.507996    2.118666    1.836342
    8.200000    1.584576    1.907913    1.820705
    8.300000    1.619095    1.785520    1.801072
    8.400000    1.747226    1.858079    1.923343
    8.500000    1.810133    2.067679    2.033306
    8.600000    1.800729    2.263863    2.072381
    8.700000    1.855767    2.393697    2.010332
    8.800000    1.876378    2.379342    1.899882
    8.900000    1.864046    2.400467    1.843969
    9.000000    1.844690    2.440732    1.787915
    9.100000    1.917867    2.331937    1.810474
    9.200000    1.998770    2.194362    1.832087
    9.300000    2.048249    2.230691    1.852698
    9.400000    1.979966    2.215364    1.828501
    9.500000    1.855643    2.088611    1.780854
    9.600000    1.789867    1.968826    1.774983
    9.700000    1.773263    1.914981    1.810529
    9.800000    1.769299    1.927270    1.805712
    9.900000    1.762899    2.028662    1.808297
   10.000000    1.772240    2.161850    1.869936
   10.100000    1.834757    2.241041    1.924735
   10.200000    1.930975    2.304677    1.959903
   10.300000    2.000155    2.312904    1.989754
   10.400000    2.021726    2.308870    2.004250
   10.500000    2.027803    2.271687    2.040617
   10.600000    2.051642    2.205752    2.050531
   10.700000    2.096296    2.218595    2.115952
   10.800000    2.074994    2.249340    2.199713
   10.900000    2.056611    2.176006    2.220337
   11.000000    2.088370    2.179790    2.281967
   11.100000    2.155047    2.211222    2.415271
   11.200000    2.224368    2.166841    2.398822
   11.300000    2.229259    2.133290    2.221039
   11.400000    2.268458    2.098268    2.131502
   11.500000    2.263104    2.011595    2.063199
   11.600000    2.257251    1.989622    2.007702
   11.700000    2.276995    1.976252    1.967093
   11.800000    2.296990    1.972062    2.002495
   11.900000    2.303574    1.946897    2.048126
   12.000000    2.257683    1.914616    2.079538
   12.100000    2.287505    1.898408    2.067433
   12.200000    2.352354    1.881742    2.047671
   12.300000    2.303473    1.865861    2.019041
   12.400000    2.203400    1.836626    1.980444
   12.500000    2.085616    1.778563    1.949116
   12.600000    2.114438    1.731785    1.929560
   12.700000    2.135459    1.695814    1.928320
   12.800000    2.078618    1.629074    1.887205
   12.900000    2.038020    1.603002    1.887641
   13.000000    1.996088    1.607494    1.826634
   13.100000    1.929752    1.575700    1.729306
   13.200000    1.873824    1.530618    1.686881
   13.300000    1.866235    1.510124    1.667931
   13.400000    1.827321    1.476517    1.601935
   13.500000    1.770041    1.445218    1.566318
   14.000000    1.445346    1.312801    1.384595
   14.500000    1.232462    1.343596    1.273799
   15.000000    1.137976    1.272225    1.099465
   15.500000    0.983205    1.101896    0.974515
   16.000000    0.926194    0.970818    0.860901
   16.500000    0.840807    0.850238    0.809288
   17.000000    0.855051    0.815691    0.797617
   17.500000    0.850278    0.903380    0.780767
   18.000000    0.835612    0.919434    0.772571
   18.500000    0.787649    0.910856    0.817579
   19.000000    0.805819    0.887630    0.829067
   19.500000    0.793231    0.867026    0.808628
   20.000000    0.771539    0.847333    0.836967
   20.500000    0.747763    0.813316    0.812872
   21.000000    0.750903    0.748894    0.776616
   21.500000    0.728145    0.738093    0.771375
   22.000000    0.782734    0.787084    0.793556
   22.500000    0.794976    0.755259    0.793261
   23.000000    0.714944    0.683482    0.770432
   23.500000    0.709548    0.679164    0.792313
   24.000000    0.860602    0.711953    0.859560
   24.500000    1.450123    1.075887    1.547209
   25.000000    1.211455    1.274486    1.320904
```

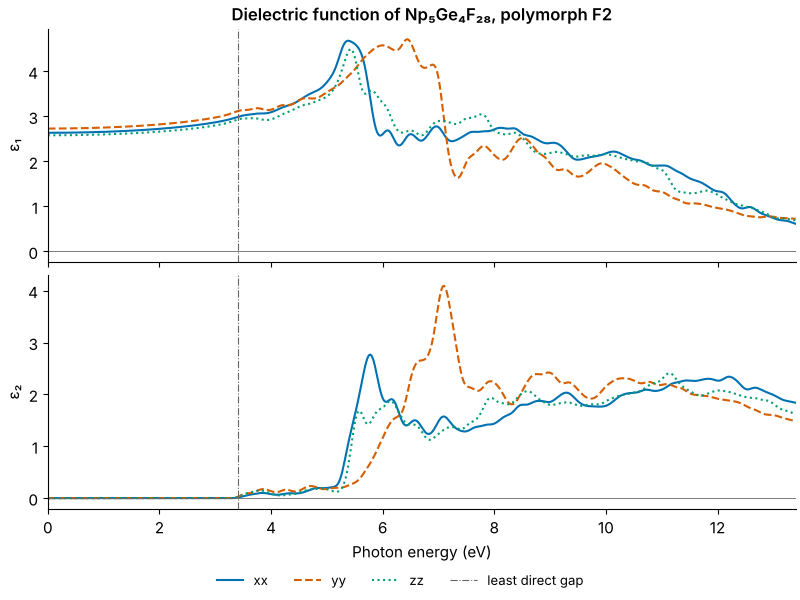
The real (top) and imaginary (bottom) diagonal parts of the dielectric tensor from independent transitions in r²SCAN+rVV10+U, with no correction to its gap, smoothed by 0.05 eV.

The table gives the tensor that results, in the axes above, each value as a mean over 0.02 eV. The complex index is n + ik = √ε, the absorption coefficient is α = 4πk/λ, and the reflectance face on is |(√ε − 1)/(√ε + 1)|². In the table n, k and α are those of the mean of the tensor's diagonal, and R is the mean over its three principal polarisations.

| Energy (eV) | ε₁ xx | ε₁ yy | ε₁ zz | ε₁ xy | ε₁ xz | ε₁ yz | ε₂ xx | ε₂ yy | ε₂ zz | ε₂ xy | ε₂ xz | ε₂ yz | n | k | α (1/µm) | R (%) |
| --- | --- | --- | --- | --- | --- | --- | --- | --- | --- | --- | --- | --- | --- | --- | --- | --- |
| 0.0 | 2.64 | 2.73 | 2.58 | -0.01 | 0.00 | 0.00 | 0.00 | 0.00 | 0.00 | 0.00 | 0.00 | 0.00 | 1.628 | 0.000 | 0.00 | 5.7 |
| 0.5 | 2.64 | 2.74 | 2.59 | -0.01 | 0.00 | 0.00 | 0.00 | 0.00 | 0.00 | 0.00 | 0.00 | 0.00 | 1.629 | 0.000 | 0.00 | 5.7 |
| 1.0 | 2.66 | 2.75 | 2.60 | -0.01 | 0.00 | 0.00 | 0.00 | 0.00 | 0.00 | 0.00 | 0.00 | 0.00 | 1.634 | 0.000 | 0.00 | 5.8 |
| 1.5 | 2.68 | 2.78 | 2.62 | -0.01 | 0.00 | 0.00 | 0.00 | 0.00 | 0.00 | 0.00 | 0.00 | 0.00 | 1.642 | 0.000 | 0.00 | 5.9 |
| 2.0 | 2.72 | 2.82 | 2.66 | -0.01 | 0.01 | 0.00 | 0.00 | 0.00 | 0.00 | 0.00 | 0.00 | 0.00 | 1.654 | 0.000 | 0.00 | 6.1 |
| 2.5 | 2.78 | 2.88 | 2.72 | -0.01 | 0.01 | 0.00 | 0.00 | 0.00 | 0.00 | 0.00 | 0.00 | 0.00 | 1.672 | 0.000 | 0.00 | 6.3 |
| 2.6 | 2.80 | 2.90 | 2.73 | -0.01 | 0.01 | 0.00 | 0.00 | 0.00 | 0.00 | 0.00 | 0.00 | 0.00 | 1.676 | 0.000 | 0.00 | 6.4 |
| 2.7 | 2.81 | 2.92 | 2.75 | -0.01 | 0.01 | 0.00 | 0.00 | 0.00 | 0.00 | 0.00 | 0.00 | 0.00 | 1.681 | 0.000 | 0.00 | 6.4 |
| 2.8 | 2.83 | 2.93 | 2.76 | -0.01 | 0.01 | 0.00 | 0.00 | 0.00 | 0.00 | 0.00 | 0.00 | 0.00 | 1.686 | 0.000 | 0.00 | 6.5 |
| 2.9 | 2.85 | 2.95 | 2.78 | -0.01 | 0.01 | 0.00 | 0.00 | 0.00 | 0.00 | 0.00 | 0.00 | 0.00 | 1.691 | 0.000 | 0.00 | 6.6 |
| 3.0 | 2.87 | 2.98 | 2.80 | -0.01 | 0.01 | 0.01 | 0.00 | 0.00 | 0.00 | 0.00 | 0.00 | 0.00 | 1.697 | 0.000 | 0.00 | 6.7 |
| 3.1 | 2.89 | 3.00 | 2.82 | -0.01 | 0.01 | 0.01 | 0.00 | 0.00 | 0.00 | 0.00 | 0.00 | 0.00 | 1.704 | 0.000 | 0.00 | 6.8 |
| 3.2 | 2.92 | 3.03 | 2.85 | -0.01 | 0.01 | 0.01 | 0.00 | 0.00 | 0.00 | 0.00 | 0.00 | 0.00 | 1.712 | 0.000 | 0.00 | 6.9 |
| 3.3 | 2.95 | 3.07 | 2.89 | 0.00 | 0.01 | 0.02 | 0.00 | 0.00 | 0.00 | 0.00 | 0.00 | 0.00 | 1.723 | 0.000 | 0.00 | 7.0 |
| 3.4 | 2.99 | 3.12 | 2.93 | 0.00 | 0.01 | 0.03 | 0.00 | 0.00 | 0.00 | 0.00 | 0.00 | 0.00 | 1.736 | 0.000 | 0.00 | 7.2 |
| 3.5 | 3.02 | 3.14 | 2.96 | -0.01 | 0.01 | 0.01 | 0.04 | 0.08 | 0.07 | 0.00 | 0.01 | 0.04 | 1.744 | 0.018 | 0.63 | 7.4 |
| 3.6 | 3.04 | 3.14 | 2.96 | 0.00 | 0.00 | -0.02 | 0.06 | 0.09 | 0.10 | 0.00 | 0.01 | 0.03 | 1.746 | 0.025 | 0.90 | 7.4 |
| 3.7 | 3.06 | 3.18 | 2.97 | 0.01 | 0.00 | -0.02 | 0.08 | 0.11 | 0.13 | 0.01 | 0.00 | 0.01 | 1.752 | 0.030 | 1.13 | 7.5 |
| 3.8 | 3.07 | 3.18 | 2.94 | 0.00 | 0.00 | -0.02 | 0.10 | 0.17 | 0.16 | 0.04 | 0.00 | 0.01 | 1.751 | 0.041 | 1.57 | 7.5 |
| 3.9 | 3.06 | 3.14 | 2.91 | -0.04 | 0.01 | -0.02 | 0.10 | 0.17 | 0.13 | 0.04 | -0.01 | 0.00 | 1.744 | 0.039 | 1.52 | 7.4 |
| 4.0 | 3.09 | 3.14 | 2.93 | -0.04 | 0.01 | -0.01 | 0.08 | 0.13 | 0.09 | 0.01 | 0.00 | -0.01 | 1.748 | 0.028 | 1.14 | 7.4 |
| 4.1 | 3.14 | 3.20 | 2.98 | -0.03 | 0.01 | 0.01 | 0.06 | 0.10 | 0.05 | 0.01 | 0.00 | 0.00 | 1.763 | 0.021 | 0.86 | 7.6 |
| 4.2 | 3.20 | 3.26 | 3.05 | -0.03 | 0.02 | 0.00 | 0.07 | 0.15 | 0.05 | 0.02 | 0.00 | 0.01 | 1.780 | 0.026 | 1.09 | 7.9 |
| 4.3 | 3.24 | 3.24 | 3.10 | -0.04 | 0.02 | 0.00 | 0.09 | 0.17 | 0.07 | 0.01 | 0.01 | 0.01 | 1.787 | 0.031 | 1.35 | 8.0 |
| 4.4 | 3.28 | 3.28 | 3.15 | -0.04 | 0.01 | 0.00 | 0.09 | 0.12 | 0.07 | 0.01 | 0.01 | 0.01 | 1.799 | 0.027 | 1.19 | 8.2 |
| 4.5 | 3.35 | 3.36 | 3.21 | -0.04 | 0.00 | 0.01 | 0.09 | 0.13 | 0.10 | 0.00 | 0.01 | 0.03 | 1.820 | 0.030 | 1.35 | 8.5 |
| 4.6 | 3.44 | 3.41 | 3.26 | -0.05 | 0.00 | -0.01 | 0.12 | 0.20 | 0.14 | 0.00 | 0.00 | 0.04 | 1.836 | 0.042 | 1.96 | 8.7 |
| 4.7 | 3.51 | 3.40 | 3.28 | -0.04 | 0.00 | -0.03 | 0.16 | 0.24 | 0.17 | 0.00 | -0.01 | 0.04 | 1.844 | 0.052 | 2.45 | 8.8 |
| 4.8 | 3.56 | 3.40 | 3.33 | -0.04 | 0.01 | -0.03 | 0.20 | 0.22 | 0.17 | 0.00 | -0.01 | 0.03 | 1.853 | 0.053 | 2.56 | 9.0 |
| 4.9 | 3.63 | 3.45 | 3.38 | -0.05 | 0.01 | -0.05 | 0.19 | 0.18 | 0.19 | 0.00 | -0.01 | 0.04 | 1.868 | 0.050 | 2.51 | 9.2 |
| 5.0 | 3.75 | 3.54 | 3.43 | -0.04 | 0.02 | -0.06 | 0.19 | 0.17 | 0.17 | 0.02 | -0.02 | 0.02 | 1.892 | 0.047 | 2.41 | 9.5 |
| 5.1 | 3.92 | 3.61 | 3.55 | -0.08 | 0.03 | -0.08 | 0.21 | 0.20 | 0.13 | 0.07 | -0.03 | 0.01 | 1.923 | 0.047 | 2.42 | 10.0 |
| 5.2 | 4.22 | 3.68 | 3.78 | -0.16 | 0.08 | -0.09 | 0.24 | 0.20 | 0.11 | 0.06 | -0.04 | -0.02 | 1.974 | 0.046 | 2.44 | 10.7 |
| 5.3 | 4.64 | 3.79 | 4.14 | -0.24 | 0.16 | -0.09 | 0.59 | 0.20 | 0.21 | 0.00 | 0.04 | -0.05 | 2.049 | 0.082 | 4.42 | 11.9 |
| 5.4 | 4.69 | 3.91 | 4.54 | -0.27 | 0.13 | -0.07 | 1.16 | 0.25 | 0.69 | -0.10 | 0.25 | -0.10 | 2.100 | 0.167 | 9.15 | 12.9 |
| 5.5 | 4.62 | 4.04 | 4.40 | -0.27 | -0.26 | 0.02 | 1.59 | 0.29 | 1.52 | -0.18 | 0.35 | -0.14 | 2.104 | 0.269 | 15.01 | 13.5 |
| 5.6 | 4.48 | 4.21 | 3.66 | -0.31 | -0.51 | 0.12 | 2.08 | 0.38 | 1.75 | -0.29 | -0.22 | -0.04 | 2.057 | 0.341 | 19.36 | 13.3 |
| 5.7 | 4.04 | 4.35 | 3.46 | -0.24 | 0.11 | 0.03 | 2.66 | 0.54 | 1.39 | -0.55 | -0.49 | 0.08 | 2.023 | 0.378 | 21.85 | 13.3 |
| 5.8 | 3.19 | 4.46 | 3.62 | 0.03 | 0.29 | -0.05 | 2.83 | 0.71 | 1.48 | -0.70 | -0.04 | 0.05 | 1.984 | 0.422 | 24.81 | 13.5 |
| 5.9 | 2.57 | 4.55 | 3.46 | 0.34 | 0.08 | -0.11 | 2.35 | 0.92 | 1.70 | -0.69 | 0.03 | 0.04 | 1.927 | 0.430 | 25.74 | 13.0 |
| 6.0 | 2.59 | 4.59 | 3.30 | 0.66 | 0.09 | -0.17 | 1.87 | 1.16 | 1.72 | -0.56 | -0.07 | -0.09 | 1.914 | 0.414 | 25.17 | 12.4 |
| 6.1 | 2.75 | 4.55 | 3.15 | 0.92 | 0.20 | -0.06 | 1.86 | 1.40 | 1.88 | -0.15 | 0.00 | -0.22 | 1.919 | 0.447 | 27.61 | 12.4 |
| 6.2 | 2.49 | 4.46 | 2.80 | 0.71 | 0.14 | 0.09 | 1.93 | 1.54 | 1.85 | 0.33 | 0.09 | -0.20 | 1.865 | 0.476 | 29.90 | 11.8 |
| 6.3 | 2.31 | 4.47 | 2.64 | 0.41 | 0.12 | 0.18 | 1.60 | 1.58 | 1.63 | 0.36 | 0.10 | -0.09 | 1.826 | 0.439 | 28.05 | 10.8 |
| 6.4 | 2.50 | 4.73 | 2.64 | 0.37 | 0.11 | 0.16 | 1.36 | 1.78 | 1.45 | 0.36 | 0.14 | 0.02 | 1.860 | 0.411 | 26.69 | 10.7 |
| 6.5 | 2.64 | 4.68 | 2.70 | 0.26 | 0.03 | 0.12 | 1.46 | 2.33 | 1.42 | 0.52 | 0.18 | 0.09 | 1.885 | 0.460 | 30.33 | 11.4 |
| 6.6 | 2.52 | 4.34 | 2.64 | -0.02 | -0.02 | 0.01 | 1.53 | 2.63 | 1.42 | 0.55 | 0.10 | 0.13 | 1.849 | 0.502 | 33.61 | 11.4 |
| 6.7 | 2.43 | 4.07 | 2.56 | -0.21 | 0.01 | -0.07 | 1.36 | 2.65 | 1.29 | 0.36 | 0.08 | 0.08 | 1.806 | 0.490 | 33.25 | 10.7 |
| 6.8 | 2.57 | 4.08 | 2.66 | -0.23 | 0.04 | -0.08 | 1.22 | 2.70 | 1.11 | 0.20 | 0.07 | -0.02 | 1.822 | 0.461 | 31.74 | 10.6 |
| 6.9 | 2.76 | 4.19 | 2.85 | -0.21 | 0.08 | -0.01 | 1.27 | 3.01 | 1.14 | 0.04 | 0.10 | -0.03 | 1.870 | 0.483 | 33.80 | 11.4 |
| 7.0 | 2.79 | 3.96 | 2.90 | -0.05 | 0.09 | 0.01 | 1.49 | 3.79 | 1.24 | -0.03 | 0.20 | 0.01 | 1.885 | 0.576 | 40.90 | 12.6 |
| 7.1 | 2.59 | 2.91 | 2.91 | 0.00 | -0.02 | -0.05 | 1.61 | 4.21 | 1.32 | 0.05 | 0.28 | 0.07 | 1.799 | 0.661 | 47.58 | 13.1 |
| 7.2 | 2.44 | 1.98 | 2.86 | 0.01 | -0.13 | -0.14 | 1.48 | 3.73 | 1.38 | 0.06 | 0.26 | -0.03 | 1.688 | 0.650 | 47.41 | 12.4 |
| 7.3 | 2.46 | 1.63 | 2.82 | -0.02 | -0.24 | -0.06 | 1.35 | 3.05 | 1.37 | 0.15 | 0.20 | -0.14 | 1.629 | 0.590 | 43.68 | 11.3 |
| 7.4 | 2.53 | 1.65 | 2.86 | -0.09 | -0.27 | 0.05 | 1.29 | 2.39 | 1.31 | 0.08 | 0.04 | -0.08 | 1.616 | 0.515 | 38.61 | 9.9 |
| 7.5 | 2.60 | 2.02 | 2.98 | -0.06 | -0.16 | 0.02 | 1.28 | 2.13 | 1.40 | 0.04 | -0.02 | 0.00 | 1.663 | 0.482 | 36.61 | 9.6 |
| 7.6 | 2.67 | 2.13 | 2.96 | -0.03 | -0.16 | -0.01 | 1.34 | 2.13 | 1.47 | 0.06 | 0.00 | -0.02 | 1.681 | 0.490 | 37.76 | 9.8 |
| 7.7 | 2.65 | 2.23 | 3.02 | -0.06 | -0.15 | -0.03 | 1.38 | 2.05 | 1.53 | 0.06 | -0.06 | -0.01 | 1.695 | 0.488 | 38.07 | 9.8 |
| 7.8 | 2.68 | 2.38 | 3.07 | -0.06 | -0.08 | -0.06 | 1.40 | 2.13 | 1.72 | 0.01 | -0.09 | -0.04 | 1.722 | 0.508 | 40.19 | 10.3 |
| 7.9 | 2.66 | 2.28 | 2.89 | 0.01 | -0.02 | -0.03 | 1.42 | 2.27 | 1.96 | -0.02 | -0.06 | -0.09 | 1.707 | 0.551 | 44.14 | 10.7 |
| 8.0 | 2.71 | 2.14 | 2.66 | 0.08 | -0.01 | -0.01 | 1.43 | 2.24 | 1.91 | 0.06 | 0.00 | -0.08 | 1.676 | 0.554 | 44.88 | 10.4 |
| 8.1 | 2.76 | 2.04 | 2.63 | 0.01 | -0.04 | -0.01 | 1.51 | 2.12 | 1.83 | 0.16 | 0.03 | -0.09 | 1.665 | 0.547 | 44.88 | 10.2 |
| 8.2 | 2.73 | 2.04 | 2.59 | -0.06 | -0.08 | 0.02 | 1.59 | 1.91 | 1.82 | 0.14 | 0.00 | -0.11 | 1.655 | 0.536 | 44.55 | 9.9 |
| 8.3 | 2.73 | 2.23 | 2.63 | -0.08 | -0.05 | 0.07 | 1.62 | 1.78 | 1.80 | 0.12 | -0.02 | -0.08 | 1.673 | 0.518 | 43.61 | 9.8 |
| 8.4 | 2.74 | 2.45 | 2.64 | -0.11 | -0.06 | 0.04 | 1.75 | 1.86 | 1.92 | 0.14 | 0.01 | -0.04 | 1.704 | 0.541 | 46.04 | 10.4 |
| 8.5 | 2.60 | 2.54 | 2.54 | -0.17 | -0.07 | 0.02 | 1.81 | 2.07 | 2.03 | 0.09 | -0.02 | -0.06 | 1.702 | 0.579 | 49.86 | 10.9 |
| 8.6 | 2.58 | 2.48 | 2.38 | -0.14 | -0.04 | 0.03 | 1.80 | 2.26 | 2.07 | 0.05 | -0.04 | -0.09 | 1.687 | 0.605 | 52.77 | 11.1 |
| 8.7 | 2.54 | 2.33 | 2.23 | -0.15 | -0.01 | 0.09 | 1.86 | 2.40 | 2.01 | 0.06 | 0.00 | -0.09 | 1.661 | 0.629 | 55.44 | 11.2 |
| 8.8 | 2.46 | 2.17 | 2.17 | -0.19 | -0.04 | 0.09 | 1.88 | 2.38 | 1.90 | 0.03 | 0.04 | -0.02 | 1.632 | 0.629 | 56.12 | 10.9 |
| 8.9 | 2.40 | 2.12 | 2.16 | -0.22 | -0.07 | 0.04 | 1.87 | 2.40 | 1.84 | -0.04 | 0.03 | -0.02 | 1.619 | 0.629 | 56.73 | 10.8 |
| 9.0 | 2.41 | 1.96 | 2.19 | -0.18 | -0.10 | 0.04 | 1.84 | 2.43 | 1.79 | -0.14 | 0.02 | -0.07 | 1.607 | 0.629 | 57.35 | 10.7 |
| 9.1 | 2.42 | 1.80 | 2.22 | -0.06 | -0.14 | 0.09 | 1.91 | 2.33 | 1.81 | -0.17 | -0.02 | -0.05 | 1.596 | 0.632 | 58.32 | 10.7 |
| 9.2 | 2.35 | 1.82 | 2.20 | 0.01 | -0.11 | 0.06 | 2.00 | 2.20 | 1.83 | -0.10 | -0.12 | -0.02 | 1.588 | 0.633 | 59.07 | 10.6 |
| 9.3 | 2.21 | 1.83 | 2.16 | 0.00 | 0.00 | 0.06 | 2.05 | 2.24 | 1.85 | -0.05 | -0.12 | -0.05 | 1.577 | 0.648 | 61.12 | 10.8 |
| 9.4 | 2.07 | 1.70 | 2.10 | -0.02 | 0.04 | 0.08 | 1.98 | 2.21 | 1.83 | -0.05 | -0.05 | -0.04 | 1.543 | 0.650 | 61.94 | 10.5 |
| 9.5 | 2.03 | 1.66 | 2.11 | 0.00 | 0.04 | 0.10 | 1.86 | 2.09 | 1.78 | -0.06 | -0.01 | -0.03 | 1.524 | 0.627 | 60.33 | 10.0 |
| 9.6 | 2.06 | 1.68 | 2.14 | 0.03 | 0.03 | 0.11 | 1.79 | 1.97 | 1.77 | -0.02 | 0.04 | -0.01 | 1.525 | 0.605 | 58.88 | 9.6 |
| 9.7 | 2.09 | 1.78 | 2.14 | 0.00 | -0.03 | 0.10 | 1.77 | 1.91 | 1.81 | 0.01 | 0.06 | 0.03 | 1.536 | 0.596 | 58.62 | 9.5 |
| 9.8 | 2.11 | 1.89 | 2.12 | 0.00 | -0.07 | 0.05 | 1.77 | 1.92 | 1.81 | 0.01 | 0.07 | 0.04 | 1.546 | 0.593 | 58.86 | 9.5 |
| 9.9 | 2.14 | 1.97 | 2.15 | -0.01 | -0.12 | 0.03 | 1.76 | 2.03 | 1.81 | 0.04 | 0.04 | 0.00 | 1.562 | 0.597 | 59.92 | 9.8 |
| 10.0 | 2.18 | 1.94 | 2.17 | -0.03 | -0.14 | 0.04 | 1.77 | 2.16 | 1.87 | 0.06 | -0.01 | 0.00 | 1.573 | 0.615 | 62.31 | 10.2 |
| 10.1 | 2.22 | 1.87 | 2.14 | -0.08 | -0.13 | 0.03 | 1.84 | 2.24 | 1.92 | 0.05 | -0.05 | -0.03 | 1.575 | 0.634 | 64.95 | 10.5 |
| 10.2 | 2.22 | 1.78 | 2.11 | -0.09 | -0.10 | 0.04 | 1.93 | 2.30 | 1.96 | 0.02 | -0.09 | -0.06 | 1.571 | 0.657 | 67.96 | 10.9 |
| 10.3 | 2.15 | 1.68 | 2.06 | -0.10 | -0.07 | 0.11 | 2.00 | 2.31 | 1.99 | 0.01 | -0.08 | -0.08 | 1.555 | 0.675 | 70.44 | 11.1 |
| 10.4 | 2.09 | 1.59 | 2.05 | -0.10 | -0.07 | 0.15 | 2.02 | 2.31 | 2.01 | -0.02 | -0.07 | -0.01 | 1.542 | 0.685 | 72.20 | 11.2 |
| 10.5 | 2.04 | 1.50 | 2.01 | -0.09 | -0.08 | 0.12 | 2.03 | 2.27 | 2.04 | -0.03 | -0.08 | 0.03 | 1.527 | 0.692 | 73.65 | 11.2 |
| 10.6 | 2.03 | 1.47 | 2.00 | -0.09 | -0.07 | 0.10 | 2.05 | 2.21 | 2.05 | -0.03 | -0.12 | 0.03 | 1.521 | 0.691 | 74.24 | 11.1 |
| 10.7 | 1.98 | 1.48 | 1.99 | -0.10 | -0.03 | 0.11 | 2.10 | 2.22 | 2.12 | -0.04 | -0.13 | 0.03 | 1.521 | 0.706 | 76.54 | 11.4 |
| 10.8 | 1.91 | 1.39 | 1.93 | -0.12 | -0.03 | 0.10 | 2.08 | 2.25 | 2.20 | -0.08 | -0.13 | 0.05 | 1.505 | 0.723 | 79.19 | 11.6 |
| 10.9 | 1.91 | 1.33 | 1.85 | -0.08 | 0.03 | 0.07 | 2.06 | 2.18 | 2.22 | -0.11 | -0.14 | 0.06 | 1.489 | 0.723 | 79.88 | 11.5 |
| 11.0 | 1.91 | 1.33 | 1.83 | -0.05 | 0.06 | 0.05 | 2.09 | 2.18 | 2.28 | -0.12 | -0.08 | 0.01 | 1.492 | 0.732 | 81.56 | 11.6 |
| 11.1 | 1.91 | 1.27 | 1.69 | -0.03 | 0.02 | 0.10 | 2.15 | 2.21 | 2.41 | -0.12 | -0.04 | -0.02 | 1.484 | 0.760 | 85.55 | 12.2 |
| 11.2 | 1.83 | 1.18 | 1.44 | 0.01 | -0.02 | 0.17 | 2.22 | 2.16 | 2.40 | -0.11 | -0.06 | 0.02 | 1.447 | 0.781 | 88.68 | 12.4 |
| 11.3 | 1.77 | 1.16 | 1.32 | 0.01 | -0.01 | 0.15 | 2.23 | 2.13 | 2.22 | -0.08 | -0.09 | 0.10 | 1.419 | 0.773 | 88.53 | 12.1 |
| 11.4 | 1.70 | 1.08 | 1.31 | 0.02 | 0.02 | 0.09 | 2.27 | 2.10 | 2.13 | -0.08 | -0.11 | 0.10 | 1.401 | 0.774 | 89.38 | 12.0 |
| 11.5 | 1.62 | 1.06 | 1.29 | 0.03 | 0.06 | 0.09 | 2.26 | 2.01 | 2.06 | -0.07 | -0.09 | 0.08 | 1.382 | 0.765 | 89.13 | 11.8 |
| 11.6 | 1.58 | 1.07 | 1.30 | 0.04 | 0.07 | 0.12 | 2.25 | 1.99 | 2.01 | -0.04 | -0.05 | 0.09 | 1.375 | 0.758 | 89.09 | 11.6 |
| 11.7 | 1.54 | 1.05 | 1.33 | 0.03 | 0.05 | 0.12 | 2.28 | 1.98 | 1.96 | -0.02 | -0.02 | 0.12 | 1.371 | 0.756 | 89.70 | 11.5 |
| 11.8 | 1.47 | 1.03 | 1.36 | 0.02 | 0.01 | 0.10 | 2.30 | 1.97 | 2.00 | -0.01 | -0.01 | 0.16 | 1.368 | 0.765 | 91.44 | 11.7 |
| 11.9 | 1.38 | 0.99 | 1.32 | 0.01 | -0.02 | 0.05 | 2.30 | 1.94 | 2.05 | 0.00 | -0.05 | 0.17 | 1.353 | 0.775 | 93.48 | 11.8 |
| 12.0 | 1.33 | 0.97 | 1.26 | -0.02 | 0.02 | 0.04 | 2.25 | 1.91 | 2.08 | 0.00 | -0.07 | 0.15 | 1.339 | 0.778 | 94.63 | 11.9 |
| 12.1 | 1.33 | 0.95 | 1.18 | -0.03 | 0.01 | 0.04 | 2.29 | 1.90 | 2.07 | -0.01 | -0.04 | 0.17 | 1.330 | 0.784 | 96.15 | 12.0 |
| 12.2 | 1.20 | 0.92 | 1.13 | -0.04 | -0.03 | 0.00 | 2.36 | 1.88 | 2.05 | -0.02 | -0.07 | 0.17 | 1.312 | 0.799 | 98.77 | 12.3 |
| 12.3 | 1.05 | 0.88 | 1.06 | -0.02 | 0.01 | -0.02 | 2.31 | 1.87 | 2.02 | -0.05 | -0.13 | 0.18 | 1.283 | 0.805 | 100.32 | 12.4 |
| 12.4 | 0.95 | 0.83 | 1.03 | 0.01 | 0.06 | -0.06 | 2.20 | 1.84 | 1.98 | -0.03 | -0.11 | 0.15 | 1.256 | 0.799 | 100.40 | 12.3 |
| 12.5 | 0.96 | 0.79 | 0.99 | 0.00 | 0.07 | -0.04 | 2.09 | 1.78 | 1.95 | -0.02 | -0.11 | 0.13 | 1.237 | 0.784 | 99.28 | 11.9 |
| 12.6 | 1.00 | 0.79 | 0.98 | 0.01 | 0.12 | -0.07 | 2.11 | 1.73 | 1.93 | 0.00 | -0.09 | 0.15 | 1.236 | 0.778 | 99.39 | 11.8 |
| 12.7 | 0.91 | 0.76 | 0.92 | -0.02 | 0.12 | -0.09 | 2.14 | 1.69 | 1.93 | 0.05 | -0.04 | 0.11 | 1.218 | 0.787 | 101.36 | 12.0 |
| 12.8 | 0.83 | 0.76 | 0.88 | -0.09 | 0.09 | -0.07 | 2.08 | 1.63 | 1.89 | 0.03 | -0.02 | 0.09 | 1.197 | 0.780 | 101.15 | 11.9 |
| 12.9 | 0.79 | 0.79 | 0.83 | -0.11 | 0.09 | -0.07 | 2.03 | 1.61 | 1.89 | -0.03 | -0.04 | 0.11 | 1.186 | 0.777 | 101.54 | 11.8 |
| 13.0 | 0.74 | 0.77 | 0.74 | -0.08 | 0.11 | -0.11 | 1.99 | 1.60 | 1.82 | -0.07 | -0.01 | 0.10 | 1.164 | 0.776 | 102.21 | 11.9 |
| 13.1 | 0.70 | 0.75 | 0.73 | -0.06 | 0.09 | -0.14 | 1.93 | 1.57 | 1.73 | -0.08 | 0.01 | 0.06 | 1.143 | 0.763 | 101.35 | 11.7 |
| 13.2 | 0.69 | 0.74 | 0.74 | -0.06 | 0.08 | -0.10 | 1.88 | 1.54 | 1.69 | -0.08 | 0.00 | 0.01 | 1.134 | 0.750 | 100.34 | 11.3 |
| 13.3 | 0.66 | 0.74 | 0.71 | -0.04 | 0.09 | -0.07 | 1.87 | 1.51 | 1.67 | -0.09 | 0.01 | 0.02 | 1.124 | 0.748 | 100.88 | 11.3 |
| 13.4 | 0.60 | 0.73 | 0.69 | -0.02 | 0.08 | -0.08 | 1.83 | 1.48 | 1.60 | -0.09 | 0.03 | 0.03 | 1.105 | 0.740 | 100.47 | 11.2 |
| 13.5 | 0.57 | 0.73 | 0.71 | -0.03 | 0.08 | -0.09 | 1.77 | 1.44 | 1.57 | -0.07 | 0.02 | 0.01 | 1.095 | 0.727 | 99.50 | 10.9 |
| 14.0 | 0.49 | 0.79 | 0.66 | 0.02 | 0.03 | -0.03 | 1.45 | 1.32 | 1.39 | -0.06 | 0.02 | 0.01 | 1.042 | 0.664 | 94.20 | 9.7 |
| 14.5 | 0.54 | 0.72 | 0.66 | 0.07 | -0.01 | -0.03 | 1.23 | 1.34 | 1.27 | -0.08 | 0.08 | 0.01 | 1.018 | 0.630 | 92.63 | 8.9 |
| 15.0 | 0.57 | 0.76 | 0.60 | 0.06 | -0.02 | -0.06 | 1.14 | 1.28 | 1.10 | -0.04 | 0.00 | -0.01 | 0.996 | 0.588 | 89.42 | 8.1 |
| 15.5 | 0.69 | 0.58 | 0.65 | 0.06 | 0.01 | -0.01 | 0.98 | 1.10 | 0.97 | 0.00 | 0.00 | -0.04 | 0.959 | 0.531 | 83.40 | 6.9 |
| 16.0 | 0.68 | 0.69 | 0.71 | 0.03 | 0.01 | 0.03 | 0.93 | 0.97 | 0.86 | 0.01 | -0.01 | 0.02 | 0.960 | 0.478 | 77.51 | 5.7 |
| 16.5 | 0.77 | 0.72 | 0.83 | 0.02 | -0.01 | 0.01 | 0.84 | 0.85 | 0.81 | 0.00 | 0.01 | 0.03 | 0.976 | 0.427 | 71.37 | 4.5 |
| 17.0 | 0.83 | 0.87 | 0.88 | -0.01 | 0.00 | 0.00 | 0.85 | 0.81 | 0.80 | 0.00 | 0.00 | 0.04 | 1.013 | 0.406 | 69.88 | 3.9 |
| 17.5 | 0.87 | 0.87 | 0.90 | 0.00 | 0.00 | -0.02 | 0.85 | 0.90 | 0.78 | -0.01 | 0.00 | 0.02 | 1.025 | 0.412 | 73.12 | 4.0 |
| 18.0 | 0.84 | 0.87 | 0.95 | 0.03 | 0.01 | -0.05 | 0.84 | 0.92 | 0.77 | -0.04 | 0.00 | 0.04 | 1.029 | 0.410 | 74.72 | 4.0 |
| 18.5 | 0.88 | 0.85 | 0.98 | 0.04 | 0.02 | -0.03 | 0.79 | 0.91 | 0.82 | -0.03 | 0.01 | 0.00 | 1.035 | 0.406 | 76.06 | 3.9 |
| 19.0 | 0.90 | 0.85 | 0.99 | 0.04 | 0.01 | -0.05 | 0.81 | 0.89 | 0.83 | -0.03 | 0.03 | 0.00 | 1.037 | 0.405 | 77.95 | 3.9 |
| 19.5 | 0.88 | 0.85 | 1.00 | 0.05 | 0.01 | -0.03 | 0.79 | 0.87 | 0.81 | -0.01 | 0.00 | 0.00 | 1.033 | 0.399 | 78.78 | 3.8 |
| 20.0 | 0.89 | 0.81 | 0.97 | 0.05 | 0.00 | -0.03 | 0.77 | 0.85 | 0.84 | 0.01 | 0.02 | -0.03 | 1.025 | 0.399 | 80.96 | 3.8 |
| 20.5 | 0.89 | 0.82 | 0.94 | 0.02 | -0.02 | 0.00 | 0.75 | 0.81 | 0.81 | 0.01 | 0.03 | -0.03 | 1.018 | 0.389 | 80.81 | 3.6 |
| 21.0 | 0.90 | 0.82 | 0.96 | 0.04 | 0.00 | -0.01 | 0.75 | 0.75 | 0.78 | 0.01 | 0.00 | 0.01 | 1.017 | 0.373 | 79.45 | 3.4 |
| 21.5 | 0.96 | 0.83 | 0.99 | 0.03 | -0.01 | -0.03 | 0.73 | 0.74 | 0.77 | 0.00 | 0.00 | -0.01 | 1.028 | 0.363 | 79.05 | 3.2 |
| 22.0 | 0.97 | 0.87 | 1.00 | 0.03 | 0.01 | -0.03 | 0.78 | 0.79 | 0.79 | 0.00 | 0.01 | 0.00 | 1.044 | 0.377 | 84.08 | 3.4 |
| 22.5 | 0.95 | 0.86 | 0.98 | 0.07 | 0.01 | -0.03 | 0.79 | 0.75 | 0.79 | -0.01 | -0.01 | -0.01 | 1.036 | 0.376 | 85.77 | 3.4 |
| 23.0 | 0.99 | 0.88 | 1.04 | 0.06 | -0.03 | -0.02 | 0.72 | 0.68 | 0.77 | 0.02 | 0.01 | -0.01 | 1.044 | 0.347 | 80.84 | 2.9 |
| 23.5 | 1.11 | 0.96 | 1.13 | 0.06 | -0.02 | -0.04 | 0.71 | 0.68 | 0.79 | 0.02 | -0.01 | -0.01 | 1.086 | 0.335 | 79.75 | 2.7 |
| 24.0 | 1.30 | 1.14 | 1.33 | 0.05 | 0.00 | -0.03 | 0.86 | 0.71 | 0.86 | 0.04 | -0.02 | -0.02 | 1.172 | 0.346 | 84.10 | 3.1 |
| 24.5 | 1.46 | 1.19 | 1.34 | 0.05 | -0.01 | -0.06 | 1.46 | 1.08 | 1.55 | 0.09 | 0.01 | 0.02 | 1.272 | 0.535 | 132.83 | 6.6 |
| 25.0 | 0.69 | 0.95 | 0.75 | 0.02 | 0.04 | -0.12 | 1.21 | 1.27 | 1.32 | 0.12 | -0.04 | -0.09 | 1.071 | 0.592 | 150.09 | 7.7 |

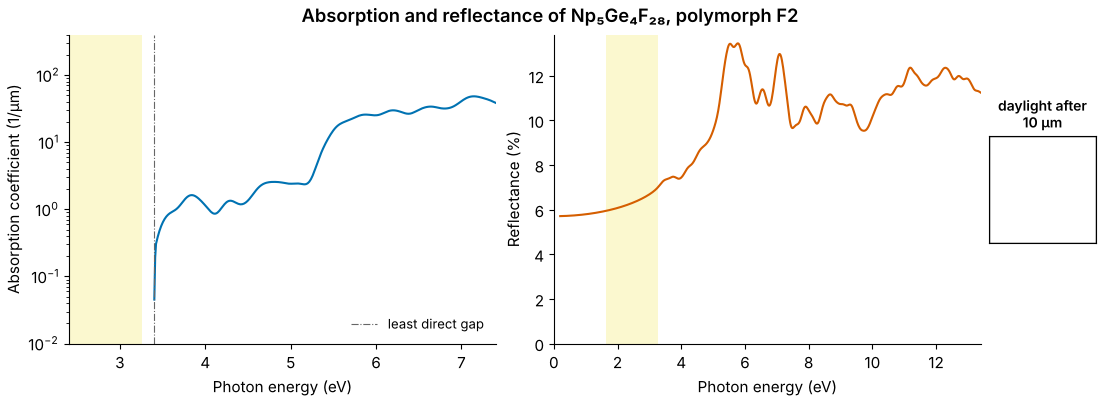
The absorption coefficient of the mean permittivity (left), and the reflectance face on as a mean over polarisations, smoothed by 0.05 eV (middle), with no correction to its gap. Yellow marks the visible range. The square is the colour of daylight after 10 µm of the crystal, with no loss to reflection.

Daylight that has passed 10 µm of the crystal has the CIELAB coordinates L* 100, a* 0, b* 0, which is colourless. Daylight and the eye are the CIE's standards, D65 and the observer of 1931. Excitons, which are left out, absorb below the gap, and so could colour it.

These are the most prominent peaks of the mean ε₂ between bands below 13 eV, after smoothing by 0.1 eV. The shares are those of the transitions within 0.25 eV of each, by the shells on which they start and end.

| Energy (eV) | ε₂ | Largest shares |
| --- | --- | --- |
| 7.10 | 2.22 | F p → Np f 25%, F p → Np d 12% and Ge s → Np d 11% |
| 8.74 | 2.06 | F p → Np f 34%, F p → Np d 17% and F p → Ge p 11% |
| 11.16 | 2.24 | F p → Np d 39%, F p → Ge p 14% and F p → F p 13% |

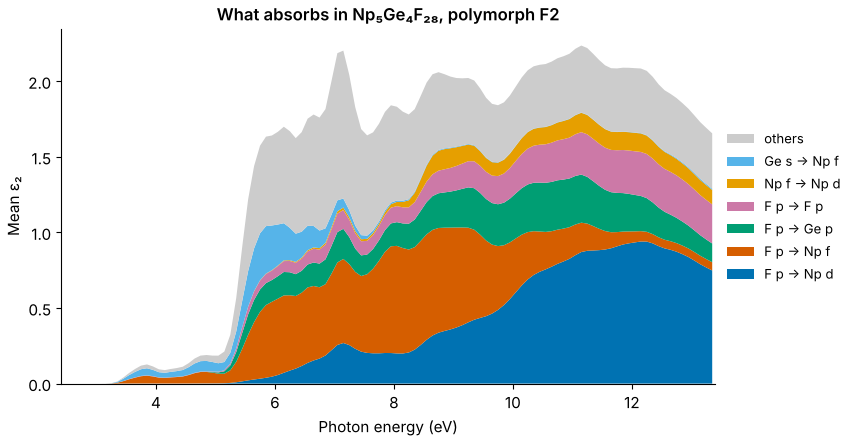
The mean ε₂, with no correction to its gap, smoothed by 0.1 eV and split by the shells on which its transitions start and end. The shares are those at the coarser mesh's points, by the states' weights in the atoms' spheres.

#### Energy loss and films

A fast electron loses energy in proportion to −Im(1/ε), which peaks at a plasmon, where ε₁ passes through zero. A peak at which ε₁ stays far from zero comes from transitions between bands, and the main plasmon can lie above the range shown. Local fields, which are left out, move such peaks, and transitions above 30 eV count here only by their static part.

A free-standing film of thickness d passes the share |(1 − r²) e^(iδ) / (1 − r² e^(2iδ))|² of the light, with r = (√ε − 1)/(√ε + 1) and δ = 2π √ε d/λ. The table gives it in %, for the mean permittivity.

| Wavelength (nm) | 50 nm | 200 nm | 1000 nm |
| --- | --- | --- | --- |
| 193 | 22.4 | 0.4 | 0.0 |
| 248 | 74.0 | 56.6 | 7.4 |
| 355 | 72.6 | 86.9 | 48.8 |
| 405 | 77.5 | 81.9 | 78.0 |
| 486 | 81.6 | 80.1 | 96.7 |
| 589 | 85.8 | 96.1 | 81.0 |
| 656 | 87.9 | 100.0 | 99.7 |
| 1064 | 94.6 | 81.3 | 98.6 |
| 1550 | 97.3 | 80.4 | 97.3 |
| 2500 | 98.9 | 87.9 | 85.4 |

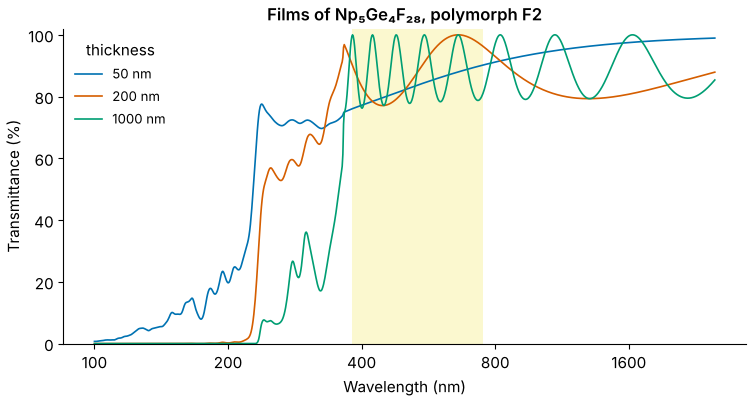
The transmittance of free-standing films of fine grains, with their interference fringes, with no correction to its gap. Yellow marks the visible range.

#### Refractive index

Under the gap the principal indices are the roots of the tensor's eigenvalues, and the birefringence is the greatest less the least. The lattice's part, which lowers the index in the infrared, is left out.

| Wavelength (nm) | Least | Middle | Greatest | Mean | Birefringence |
| --- | --- | --- | --- | --- | --- |
| 405 | 1.677 | 1.698 | 1.730 | 1.701 | 0.053 |
| 486 | 1.650 | 1.670 | 1.701 | 1.674 | 0.051 |
| 589 | 1.634 | 1.654 | 1.684 | 1.657 | 0.049 |
| 656 | 1.629 | 1.647 | 1.677 | 1.651 | 0.049 |
| 1064 | 1.614 | 1.632 | 1.662 | 1.636 | 0.047 |
| 1550 | 1.610 | 1.628 | 1.657 | 1.632 | 0.047 |
| 2500 | 1.608 | 1.625 | 1.654 | 1.629 | 0.046 |
| 5000 | 1.607 | 1.624 | 1.653 | 1.628 | 0.046 |

The Abbe number is (n₅₈₉ − 1)/(n₄₈₆ − n₆₅₆) = 0.6573/0.02270 = 29. Infrared phonons and excitons, which are missing, would both lower it.

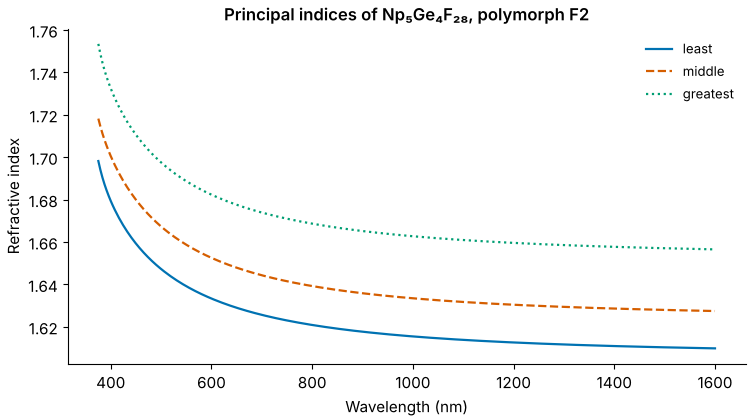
The three principal refractive indices where the crystal doesn't absorb by direct transitions, with no correction to its gap. The lattice's part is left out.

Up to 2.55 eV the mean permittivity fits Sellmeier's form n² = 1.8569 + 0.7926 λ²/(λ² − 0.03802), with λ in µm, and misses by 6.6e-05 as a root mean square. From it come the group index, n − λ dn/dλ, and the dispersion of the group velocity, λ³/(2πc²) d²n/dλ². The lattice's part, which turns the dispersion negative in the infrared, is left out.

| Wavelength (nm) | Index | Group index | Dispersion (fs²/mm) |
| --- | --- | --- | --- |
| 486 | 1.674 | 1.782 | 345 |
| 589 | 1.657 | 1.724 | 238 |
| 656 | 1.651 | 1.702 | 199 |
| 1064 | 1.636 | 1.654 | 103 |
| 1550 | 1.632 | 1.640 | 67 |
| 2500 | 1.629 | 1.632 | 40 |

#### Error bars

Each value was found again from the coarser mesh's spectrum, and its error bar is the size of the change. That covers the sampling of the Brillouin zone alone. Neither covers excitons, local fields or the lattice's motion.

|  | Finer mesh | Coarser mesh | ± |
| --- | --- | --- | --- |
| Mean electronic permittivity | 2.649 | 2.650 | 0.000 |
| Least principal permittivity | 2.579 | 2.580 | 0.001 |
| Greatest principal permittivity | 2.733 | 2.733 | 0.000 |
| Mean index at 589 nm | 1.6573 | 1.6574 | 0.0002 |
| Birefringence at 589 nm without local fields | 0.0491 | 0.0490 | 0.0001 |
| Abbe number | 29.0 | 28.9 | 0.0 |
| Energy at which absorption first reaches 1 per µm (eV) | 3.658 | 3.590 | 0.068 |
| Absorption 0.5 eV above the least direct gap (1/µm) | 1.51 | 1.54 | 0.03 |
| Absorption 1 eV above the least direct gap (1/µm) | 1.19 | 1.37 | 0.18 |
| Reflectance at 589 nm (%) | 6.12 | 6.12 | 0.00 |

#### Limits

No hybrid's gap was found, because the electrons didn't settle, so the spectrum keeps r²SCAN+rVV10+U's gap, which is probably too narrow.

The filling of the f shell comes from one start, and other fillings weren't searched here.

Local fields differ between the axes, so they can change the birefringence by far more than its error bar here. A self-consistent response to a field includes them, and this spectrum doesn't.

Gaussians at a few k-points give the absorption just above the edge as separate bumps, and what they spill under the least direct gap is cut from ε₂ but kept in ε₁. So the onset and any thin film's efficiency are rough.

Transitions within an open shell (d–d or f–f), which are weak but can set a crystal's colour, aren't described by independent electrons. Nor are the multiplets and the pull of a hole left in such a shell, so an edge that starts on one is rough.



Further known sources of error: the limited number of empty bands.

## Carrier masses of Np5Ge4F28 (F2)

The bands are VASP's, in r²SCAN, with a Hubbard U where the polymorph has one.

The values are those of state F2-1, which stands for the polymorph.

### The bands

The cell, in Å, is the one relaxed in r²SCAN+rVV10, with 37 atoms. Tensors below are in its Cartesian frame, directions in square brackets are the nearest short multiples of its vectors, within 8°, and k-points are fractions of its reciprocal vectors.

```
    8.3136    -0.1941    -0.0900
   -0.5099     8.0532     0.4298
   -1.1302    -0.0972     8.5793
```

The density was found in r²SCAN+U without spin–orbit coupling, in VASP, with plane waves to 500 eV on a 3×3×3 mesh. rVV10, which serves the forces, is left out. The last run stopped on the change in energy, with the density's residual still at 0.028. U − J is 5.3 eV on Np f, as fixed by matching HSE06's gap in this compound. The moments were started opposed, as in the lowest of the calculated orders, and the cell ended with 9.0 μB. That state is kept at every temperature. That parts the two spins' edges by 18 meV for holes and 25 meV for electrons. Once heat disorders the moments both spins would count alike, which can double a band's effective density of states and add up to (k/e) ln 2 to the size of its Seebeck coefficient.

VASP printed these iterations, with the energy, its change and the residuals:

```
       N       E                     dE             d eps       ncg     rms          rms(c)
DAV:   1     0.648555282652E+04    0.64856E+04   -0.12931E+05 15640   0.278E+03
DAV:   2     0.163251603357E+04   -0.48530E+04   -0.44335E+04 12320   0.102E+03
DAV:   3    -0.291090569242E+03   -0.19236E+04   -0.16159E+04 16352   0.420E+02
DAV:   4    -0.722882008895E+03   -0.43179E+03   -0.41606E+03 16824   0.221E+02
DAV:   5    -0.758469338572E+03   -0.35587E+02   -0.35263E+02 20368   0.810E+01
DAV:   6    -0.760456926753E+03   -0.19876E+01   -0.19782E+01 21832   0.162E+01    0.388E+01
DAV:   7    -0.661977915658E+03    0.98479E+02   -0.21682E+01 16424   0.278E+01    0.285E+01
DAV:   8    -0.668556281477E+03   -0.65784E+01   -0.52107E+01 21384   0.379E+01    0.149E+01
DAV:   9    -0.671090876895E+03   -0.25346E+01   -0.11370E+01 15720   0.139E+01    0.131E+01
DAV:  10    -0.672788081258E+03   -0.16972E+01   -0.15066E+00 22200   0.669E+00    0.725E+00
DAV:  11    -0.673737642318E+03   -0.94956E+00   -0.88556E-01 20504   0.596E+00    0.210E+00
DAV:  12    -0.673917329205E+03   -0.17969E+00   -0.34255E-01 16536   0.300E+00    0.125E+00
DAV:  13    -0.674014141337E+03   -0.96812E-01   -0.82035E-02 18976   0.120E+00    0.101E+00
DAV:  14    -0.674159571121E+03   -0.14543E+00   -0.30419E-02 21112   0.149E+00    0.801E-01
DAV:  15    -0.674344543469E+03   -0.18497E+00   -0.56195E-02 22952   0.216E+00    0.667E-01
DAV:  16    -0.674443414029E+03   -0.98871E-01   -0.53329E-02 19384   0.133E+00    0.657E-01
DAV:  17    -0.674535544647E+03   -0.92131E-01   -0.18967E-02 20528   0.104E+00    0.610E-01
DAV:  18    -0.674718373355E+03   -0.18283E+00   -0.50666E-02 21104   0.225E+00    0.541E-01
DAV:  19    -0.674807081345E+03   -0.88708E-01   -0.60376E-02 19448   0.133E+00    0.538E-01
DAV:  20    -0.674906597963E+03   -0.99517E-01   -0.20579E-02 21936   0.135E+00    0.480E-01
DAV:  21    -0.675015326276E+03   -0.10873E+00   -0.43994E-02 20960   0.164E+00    0.425E-01
DAV:  22    -0.675105776434E+03   -0.90450E-01   -0.54797E-02 20800   0.160E+00    0.383E-01
DAV:  23    -0.675146637630E+03   -0.40861E-01   -0.54293E-02 17144   0.106E+00    0.350E-01
DAV:  24    -0.675230205705E+03   -0.83568E-01   -0.51551E-02 20840   0.212E+00    0.272E-01
DAV:  25    -0.675259459584E+03   -0.29254E-01   -0.38693E-02 19824   0.973E-01    0.223E-01
DAV:  26    -0.675291739553E+03   -0.32280E-01   -0.23478E-02 21480   0.145E+00    0.197E-01
DAV:  27    -0.675306245451E+03   -0.14506E-01   -0.29300E-02 18200   0.782E-01    0.175E-01
DAV:  28    -0.675315085333E+03   -0.88399E-02   -0.94932E-03 15480   0.543E-01    0.134E-01
DAV:  29    -0.675324886789E+03   -0.98015E-02   -0.11333E-02 20456   0.837E-01    0.123E-01
DAV:  30    -0.675329586425E+03   -0.46996E-02   -0.66044E-03 16032   0.395E-01    0.906E-02
DAV:  31    -0.675333938694E+03   -0.43523E-02   -0.38148E-03 16840   0.402E-01    0.843E-02
DAV:  32    -0.675335853376E+03   -0.19147E-02   -0.26180E-03 15280   0.227E-01    0.877E-02
DAV:  33    -0.675335699824E+03    0.15355E-03   -0.12110E-03 10696   0.141E-01    0.917E-02
DAV:  34    -0.675335906395E+03   -0.20657E-03   -0.52119E-05  7840   0.505E-02    0.913E-02
DAV:  35    -0.675338503637E+03   -0.25972E-02   -0.32644E-04 11280   0.271E-01    0.897E-02
DAV:  36    -0.675340361660E+03   -0.18580E-02   -0.48163E-04 12984   0.215E-01    0.944E-02
DAV:  37    -0.675343233464E+03   -0.28718E-02   -0.97703E-04 14416   0.297E-01    0.939E-02
DAV:  38    -0.675344426710E+03   -0.11932E-02   -0.77858E-04 14504   0.134E-01    0.989E-02
DAV:  39    -0.675344086145E+03    0.34057E-03   -0.14638E-04  9176   0.810E-02    0.101E-01
DAV:  40    -0.675345549375E+03   -0.14632E-02   -0.76004E-05  8088   0.160E-01    0.974E-02
DAV:  41    -0.675349413203E+03   -0.38638E-02   -0.11133E-03 13672   0.422E-01    0.940E-02
DAV:  42    -0.675348157512E+03    0.12557E-02   -0.43781E-04 12640   0.175E-01    0.103E-01
DAV:  43    -0.675348263408E+03   -0.10590E-03   -0.97384E-05  8376   0.498E-02    0.995E-02
DAV:  44    -0.675351788663E+03   -0.35253E-02   -0.77583E-04 13056   0.377E-01    0.949E-02
DAV:  45    -0.675355349382E+03   -0.35607E-02   -0.16774E-03 15704   0.380E-01    0.988E-02
DAV:  46    -0.675360832373E+03   -0.54830E-02   -0.29320E-03 17112   0.563E-01    0.108E-01
DAV:  47    -0.675364472495E+03   -0.36401E-02   -0.26776E-03 17072   0.385E-01    0.126E-01
DAV:  48    -0.675366420544E+03   -0.19480E-02   -0.10033E-03 13768   0.201E-01    0.133E-01
DAV:  49    -0.675368523904E+03   -0.21034E-02   -0.40909E-04 12160   0.210E-01    0.132E-01
DAV:  50    -0.675370391763E+03   -0.18679E-02   -0.80222E-04 13496   0.194E-01    0.133E-01
DAV:  51    -0.675374251600E+03   -0.38598E-02   -0.15211E-03 15016   0.386E-01    0.131E-01
DAV:  52    -0.675376899678E+03   -0.26481E-02   -0.16559E-03 16360   0.283E-01    0.135E-01
DAV:  53    -0.675375967594E+03    0.93208E-03   -0.83212E-04 10696   0.181E-01    0.149E-01
DAV:  54    -0.675376552661E+03   -0.58507E-03   -0.10064E-04  8304   0.904E-02    0.145E-01
DAV:  55    -0.675378785227E+03   -0.22326E-02   -0.30671E-04 10152   0.245E-01    0.141E-01
DAV:  56    -0.675392493879E+03   -0.13709E-01   -0.17490E-02 19084   0.162E+00    0.134E-01
DAV:  57    -0.675392679348E+03   -0.18547E-03   -0.59097E-03 13144   0.267E-01    0.170E-01
DAV:  58    -0.675392259601E+03    0.41975E-03   -0.36855E-04 11160   0.831E-02    0.167E-01
DAV:  59    -0.675391962164E+03    0.29744E-03   -0.82365E-05  8504   0.404E-02    0.168E-01
DAV:  60    -0.675387778570E+03    0.41836E-02   -0.13574E-03 14064   0.452E-01    0.176E-01
DAV:  61    -0.675386458564E+03    0.13200E-02   -0.86388E-04 13384   0.166E-01    0.176E-01
DAV:  62    -0.675382670607E+03    0.37880E-02   -0.92876E-04 13662   0.403E-01    0.188E-01
DAV:  63    -0.675382998089E+03   -0.32748E-03   -0.79327E-04 10688   0.106E-01    0.172E-01
DAV:  64    -0.675383071993E+03   -0.73904E-04   -0.43515E-05  7310   0.345E-02    0.171E-01
DAV:  65    -0.675381544303E+03    0.15277E-02   -0.10694E-04  7792   0.181E-01    0.177E-01
DAV:  66    -0.675383838345E+03   -0.22940E-02   -0.22647E-04  9062   0.307E-01    0.196E-01
DAV:  67    -0.675386015713E+03   -0.21774E-02   -0.48297E-04 12260   0.311E-01    0.231E-01
DAV:  68    -0.675397242411E+03   -0.11227E-01   -0.11366E-02 18344   0.127E+00    0.264E-01
DAV:  69    -0.675400371997E+03   -0.31296E-02   -0.63498E-03 17494   0.359E-01    0.310E-01
DAV:  70    -0.675401276417E+03   -0.90442E-03   -0.86704E-04 11896   0.126E-01    0.315E-01
DAV:  71    -0.675405825829E+03   -0.45494E-02   -0.18014E-03 14468   0.513E-01    0.317E-01
DAV:  72    -0.675410952168E+03   -0.51263E-02   -0.36905E-03 17608   0.610E-01    0.322E-01
DAV:  73    -0.675411944086E+03   -0.99192E-03   -0.21692E-03 12664   0.155E-01    0.342E-01
DAV:  74    -0.675411984969E+03   -0.40883E-04   -0.30292E-04  9070   0.659E-02    0.344E-01
DAV:  75    -0.675412106837E+03   -0.12187E-03   -0.96182E-06  6864   0.269E-02    0.344E-01
DAV:  76    -0.675411257103E+03    0.84973E-03   -0.25308E-05  6654   0.111E-01    0.345E-01
DAV:  77    -0.675413063880E+03   -0.18068E-02   -0.14362E-04  8008   0.244E-01    0.328E-01
DAV:  78    -0.675412304164E+03    0.75972E-03   -0.22633E-05  6492   0.105E-01    0.333E-01
DAV:  79    -0.675412955907E+03   -0.65174E-03   -0.18857E-05  6328   0.958E-02    0.307E-01
DAV:  80    -0.675413192531E+03   -0.23662E-03   -0.40242E-05  6616   0.654E-02    0.294E-01
DAV:  81    -0.675411960385E+03    0.12321E-02   -0.69445E-05  7236   0.151E-01    0.301E-01
DAV:  82    -0.675411783260E+03    0.17712E-03   -0.40999E-05  6668   0.735E-02    0.293E-01
DAV:  83    -0.675409319965E+03    0.24633E-02   -0.52562E-04 11132   0.268E-01    0.285E-01
DAV:  84    -0.675409943333E+03   -0.62337E-03   -0.26062E-04 10428   0.122E-01    0.273E-01
DAV:  85    -0.675409795365E+03    0.14797E-03   -0.85843E-05  7506   0.381E-02    0.274E-01
DAV:  86    -0.675409835738E+03   -0.40373E-04   -0.22537E-05  6442   0.246E-02    0.274E-01
DAV:  87    -0.675408272052E+03    0.15637E-02   -0.82422E-05  7300   0.158E-01    0.278E-01
DAV:  88    -0.675408623815E+03   -0.35176E-03   -0.30856E-05  6740   0.570E-02    0.277E-01
DAV:  89    -0.675408627795E+03   -0.39798E-05   -0.47144E-05  7018   0.192E-02
   1 F= -.67540863E+03 E0= -.67540863E+03  d E =-.926801E-40  mag=     9.0000
```

Transport needs the bands' slopes within a few kT of each edge, which a uniform mesh smooths over where a valley is narrow. So the levels were found on a 6×6×6 mesh. No band bends sharply enough near an edge to need a finer spacing there. The mesh has 112 distinct k-points. 8 valence and 23 conduction levels come within 1.2 eV of the edges, and BoltzTraP2 fitted each by a Fourier series that reaches 95 Å in real space. The density, the levels and the fit took 14149 s on 16 CPUs (Intel Xeon @ 2.80GHz).

These are the levels in eV that VASP returned at those k-points, beginning with the nearest to either edge. V1 is the highest valence level and C1 the lowest conduction level.

| k | V3 | V2 | V1 | C1 | C2 | C3 |
| --- | --- | --- | --- | --- | --- | --- |
| (0, 0.5, 0.5) | 1.0607 | 1.3266 | 1.3449 | 4.7371 | 4.7390 | 4.7503 |
| (0.5, 0, 0.5) | 1.1293 | 1.2247 | 1.2339 | 4.7124 | 4.7445 | 4.7630 |
| (0.5, 0, 0.333) | 1.0856 | 1.2462 | 1.2562 | 4.7135 | 4.7445 | 4.7642 |
| (0.333, 0, 0.5) | 1.1207 | 1.2558 | 1.2615 | 4.7145 | 4.7432 | 4.7608 |
| (0.333, 0, 0.333) | 1.0621 | 1.2782 | 1.2868 | 4.7156 | 4.7430 | 4.7622 |
| (0.333, 0, −0.333) | 1.1466 | 1.2269 | 1.2364 | 4.7156 | 4.7435 | 4.7618 |
| (0.5, 0, 0.167) | 1.0825 | 1.2420 | 1.2567 | 4.7156 | 4.7446 | 4.7668 |
| (0.5, 0.167, 0.5) | 1.1371 | 1.2205 | 1.2292 | 4.7163 | 4.7432 | 4.7640 |
| (0.5, 0, 0) | 1.1620 | 1.2045 | 1.2214 | 4.7165 | 4.7446 | 4.7682 |
| (0, 0.333, 0.5) | 1.0712 | 1.3259 | 1.3407 | 4.7348 | 4.7379 | 4.7500 |
| (0.5, 0.167, −0.333) | 1.0945 | 1.2410 | 1.2484 | 4.7172 | 4.7431 | 4.7650 |
| (0.333, 0, 0.167) | 1.0810 | 1.2500 | 1.2683 | 4.7177 | 4.7431 | 4.7648 |
| (0.333, 0, −0.167) | 1.1216 | 1.2259 | 1.2396 | 4.7177 | 4.7435 | 4.7644 |
| (0.5, 0.167, 0.333) | 1.0892 | 1.2465 | 1.2575 | 4.7177 | 4.7435 | 4.7653 |
| (0.333, 0.167, 0.5) | 1.1119 | 1.2579 | 1.2656 | 4.7179 | 4.7425 | 4.7628 |
| (0.333, −0.167, 0.5) | 1.1283 | 1.2516 | 1.2587 | 4.7185 | 4.7415 | 4.7604 |
| (0.333, 0, 0) | 1.1661 | 1.1976 | 1.2183 | 4.7187 | 4.7434 | 4.7660 |
| (0.333, 0.167, −0.333) | 1.1435 | 1.2249 | 1.2331 | 4.7188 | 4.7426 | 4.7636 |
| (0.333, 0.167, 0.333) | 1.0474 | 1.2812 | 1.2947 | 4.7192 | 4.7426 | 4.7645 |
| (0.5, 0.167, −0.167) | 1.0964 | 1.2393 | 1.2477 | 4.7193 | 4.7432 | 4.7676 |
| (0.333, −0.167, 0.333) | 1.0747 | 1.2740 | 1.2801 | 4.7195 | 4.7414 | 4.7615 |
| (0.167, 0, 0.5) | 1.1101 | 1.3024 | 1.3058 | 4.7198 | 4.7413 | 4.7543 |
| (0.333, −0.167, −0.333) | 1.1590 | 1.2215 | 1.2309 | 4.7199 | 4.7420 | 4.7614 |
| (0.5, 0.167, 0.167) | 1.0728 | 1.2421 | 1.2596 | 4.7199 | 4.7436 | 4.7678 |
| (0.5, 0.167, 0) | 1.1607 | 1.2054 | 1.2197 | 4.7206 | 4.7435 | 4.7691 |
| (0.167, 0, −0.333) | 1.1565 | 1.2591 | 1.2675 | 4.7208 | 4.7416 | 4.7554 |
| (0.167, 0, 0.333) | 1.0836 | 1.3020 | 1.3105 | 4.7209 | 4.7412 | 4.7555 |
| (0.333, 0.167, −0.167) | 1.1271 | 1.2266 | 1.2352 | 4.7209 | 4.7427 | 4.7663 |
| (0.333, 0.167, 0.167) | 1.0760 | 1.2535 | 1.2777 | 4.7214 | 4.7427 | 4.7672 |
| (0.333, −0.167, 0.167) | 1.0940 | 1.2467 | 1.2573 | 4.7217 | 4.7416 | 4.7638 |
| (0.333, 0.167, 0) | 1.1667 | 1.2040 | 1.2241 | 4.7221 | 4.7427 | 4.7682 |
| (0.333, −0.167, −0.167) | 1.1220 | 1.2212 | 1.2348 | 4.7221 | 4.7422 | 4.7637 |
| (0.167, 0.167, 0.5) | 1.0931 | 1.3055 | 1.3130 | 4.7227 | 4.7407 | 4.7561 |
| (0.167, 0, −0.167) | 1.1841 | 1.2062 | 1.2232 | 4.7228 | 4.7418 | 4.7581 |
| (0.167, 0, 0.167) | 1.1075 | 1.2521 | 1.2749 | 4.7230 | 4.7414 | 4.7582 |
| (0.333, −0.167, 0) | 1.1616 | 1.1946 | 1.2103 | 4.7230 | 4.7420 | 4.7650 |
| (0, 0, 0.5) | 1.1063 | 1.3219 | 1.3249 | 4.7237 | 4.7406 | 4.7492 |
| (0.167, 0.167, −0.333) | 1.1448 | 1.2614 | 1.2696 | 4.7237 | 4.7408 | 4.7569 |
| (0.167, −0.167, 0.5) | 1.1082 | 1.3016 | 1.3083 | 4.7238 | 4.7399 | 4.7533 |
| (0.167, 0, 0) | 1.1719 | 1.1827 | 1.2191 | 4.7239 | 4.7416 | 4.7597 |
| (0.167, 0.167, 0.333) | 1.0603 | 1.3057 | 1.3216 | 4.7239 | 4.7407 | 4.7579 |
| (0.5, 0.333, 0.5) | 1.1483 | 1.2114 | 1.2211 | 4.7239 | 4.7410 | 4.7663 |
| (0, 0, 0.333) | 1.1220 | 1.2978 | 1.3067 | 4.7248 | 4.7407 | 4.7505 |
| (0.5, 0.333, −0.333) | 1.0999 | 1.2366 | 1.2434 | 4.7248 | 4.7410 | 4.7673 |
| (0.167, −0.167, −0.333) | 1.1508 | 1.2596 | 1.2748 | 4.7249 | 4.7402 | 4.7546 |
| (0.167, −0.167, 0.333) | 1.0907 | 1.2996 | 1.3057 | 4.7250 | 4.7398 | 4.7541 |
| (0.333, 0.333, 0.5) | 1.1092 | 1.2562 | 1.2680 | 4.7253 | 4.7404 | 4.7648 |
| (0.5, 0.333, 0.333) | 1.0961 | 1.2420 | 1.2525 | 4.7253 | 4.7414 | 4.7675 |
| (0.167, 0.167, −0.167) | 1.1746 | 1.2114 | 1.2256 | 4.7256 | 4.7410 | 4.7597 |
| (0.167, 0.167, 0.167) | 1.0955 | 1.2564 | 1.2866 | 4.7258 | 4.7409 | 4.7608 |
| (0.333, −0.333, 0.5) | 1.1221 | 1.2503 | 1.2621 | 4.7259 | 4.7396 | 4.7620 |
| (0.333, 0.333, −0.333) | 1.1474 | 1.2188 | 1.2277 | 4.7262 | 4.7405 | 4.7655 |
| (0, 0.167, 0.5) | 1.0939 | 1.3234 | 1.3308 | 4.7272 | 4.7396 | 4.7494 |
| (0, 0, 0.167) | 1.1569 | 1.2345 | 1.2601 | 4.7266 | 4.7410 | 4.7534 |
| (0.167, 0.167, 0) | 1.1720 | 1.1903 | 1.2262 | 4.7266 | 4.7410 | 4.7618 |
| (0.333, 0.333, 0.333) | 1.0440 | 1.2802 | 1.2968 | 4.7266 | 4.7407 | 4.7666 |
| (0.333, −0.333, 0.333) | 1.0664 | 1.2730 | 1.2828 | 4.7267 | 4.7396 | 4.7633 |
| (0.167, −0.167, 0.167) | 1.1197 | 1.2497 | 1.2638 | 4.7271 | 4.7401 | 4.7564 |
| (0.167, −0.167, −0.167) | 1.1790 | 1.2026 | 1.2264 | 4.7271 | 4.7405 | 4.7570 |
| (0.5, 0.333, −0.167) | 1.0968 | 1.2372 | 1.2430 | 4.7271 | 4.7414 | 4.7698 |
| (0, 0, 0) | 1.1717 | 1.1766 | 1.2252 | 4.7274 | 4.7411 | 4.7551 |
| (0.333, −0.333, −0.333) | 1.1604 | 1.2154 | 1.2262 | 4.7274 | 4.7400 | 4.7629 |
| (0.5, 0.5, 0.5) | 1.1496 | 1.2077 | 1.2193 | 4.7274 | 4.7400 | 4.7677 |
| (0.5, 0.333, 0.167) | 1.0696 | 1.2402 | 1.2553 | 4.7277 | 4.7417 | 4.7700 |
| (0, 0.167, 0.333) | 1.1045 | 1.3013 | 1.3181 | 4.7281 | 4.7398 | 4.7513 |
| (0.167, −0.167, 0) | 1.1658 | 1.1825 | 1.2114 | 4.7281 | 4.7404 | 4.7580 |
| (0, 0.167, −0.333) | 1.1180 | 1.2975 | 1.3049 | 4.7284 | 4.7397 | 4.7501 |
| (0.333, 0.333, −0.167) | 1.1293 | 1.2236 | 1.2277 | 4.7284 | 4.7408 | 4.7682 |
| (0.5, 0.333, 0) | 1.1551 | 1.2082 | 1.2183 | 4.7286 | 4.7417 | 4.7712 |
| (0.5, 0.5, 0.333) | 1.0967 | 1.2378 | 1.2467 | 4.7287 | 4.7403 | 4.7689 |
| (0.333, 0.333, 0.167) | 1.0769 | 1.2541 | 1.2782 | 4.7289 | 4.7410 | 4.7693 |
| (0.333, −0.333, 0.167) | 1.0931 | 1.2468 | 1.2579 | 4.7290 | 4.7401 | 4.7655 |
| (0.333, 0.5, 0.5) | 1.1114 | 1.2530 | 1.2672 | 4.7291 | 4.7391 | 4.7647 |
| (0.333, 0.333, 0) | 1.1603 | 1.2082 | 1.2250 | 4.7297 | 4.7410 | 4.7701 |
| (0.333, −0.333, −0.167) | 1.1187 | 1.2187 | 1.2280 | 4.7297 | 4.7403 | 4.7651 |
| (0, 0.167, 0.167) | 1.1412 | 1.2390 | 1.2719 | 4.7299 | 4.7401 | 4.7541 |
| (0.167, 0.333, 0.5) | 1.0763 | 1.3070 | 1.3211 | 4.7299 | 4.7388 | 4.7575 |
| (0.167, 0.333, 0.333) | 1.0449 | 1.3066 | 1.3273 | 4.7309 | 4.7390 | 4.7595 |
| (0, 0.167, −0.167) | 1.1595 | 1.2341 | 1.2522 | 4.7301 | 4.7400 | 4.7529 |
| (0.333, 0.5, 0.333) | 1.0488 | 1.2763 | 1.2915 | 4.7301 | 4.7394 | 4.7663 |
| (0.333, 0.5, −0.333) | 1.1510 | 1.2157 | 1.2270 | 4.7304 | 4.7393 | 4.7654 |
| (0.333, −0.333, 0) | 1.1573 | 1.1987 | 1.2090 | 4.7305 | 4.7403 | 4.7665 |
| (0, 0.167, 0) | 1.1692 | 1.1796 | 1.2251 | 4.7308 | 4.7401 | 4.7552 |
| (0.167, 0.333, −0.333) | 1.1292 | 1.2635 | 1.2773 | 4.7309 | 4.7389 | 4.7581 |
| (0.167, −0.333, 0.5) | 1.0886 | 1.3035 | 1.3174 | 4.7311 | 4.7381 | 4.7542 |
| (0.5, 0.5, 0.167) | 1.0795 | 1.2383 | 1.2480 | 4.7311 | 4.7408 | 4.7714 |
| (0, 0.333, 0.333) | 1.0847 | 1.3038 | 1.3256 | 4.7355 | 4.7381 | 4.7519 |
| (0.167, −0.333, 0.333) | 1.0722 | 1.3006 | 1.3130 | 4.7320 | 4.7382 | 4.7552 |
| (0.167, −0.333, −0.333) | 1.1330 | 1.2627 | 1.2829 | 4.7323 | 4.7384 | 4.7552 |
| (0.5, 0.5, 0) | 1.1505 | 1.2101 | 1.2184 | 4.7324 | 4.7410 | 4.7727 |
| (0.333, 0.5, 0.167) | 1.0806 | 1.2509 | 1.2694 | 4.7325 | 4.7398 | 4.7687 |
| (0.167, 0.333, −0.167) | 1.1624 | 1.2135 | 1.2295 | 4.7327 | 4.7392 | 4.7608 |
| (0.333, 0.5, −0.167) | 1.1207 | 1.2206 | 1.2255 | 4.7327 | 4.7398 | 4.7678 |
| (0.167, 0.333, 0.167) | 1.0934 | 1.2587 | 1.2894 | 4.7328 | 4.7393 | 4.7622 |
| (0.167, 0.333, 0) | 1.1650 | 1.1982 | 1.2291 | 4.7336 | 4.7394 | 4.7630 |
| (0, 0.5, 0.333) | 1.0812 | 1.3030 | 1.3236 | 4.7373 | 4.7397 | 4.7516 |
| (0.333, 0.5, 0) | 1.1546 | 1.2061 | 1.2184 | 4.7338 | 4.7400 | 4.7695 |
| (0.167, 0.5, 0.333) | 1.0497 | 1.3040 | 1.3234 | 4.7348 | 4.7379 | 4.7584 |
| (0.167, 0.5, 0.5) | 1.0737 | 1.3059 | 1.3231 | 4.7340 | 4.7377 | 4.7568 |
| (0.167, −0.333, 0.167) | 1.1121 | 1.2517 | 1.2679 | 4.7340 | 4.7386 | 4.7575 |
| (0.167, −0.333, −0.167) | 1.1614 | 1.2078 | 1.2323 | 4.7343 | 4.7387 | 4.7576 |
| (0.167, −0.333, 0) | 1.1617 | 1.1890 | 1.2121 | 4.7351 | 4.7388 | 4.7588 |
| (0.167, 0.5, −0.333) | 1.1229 | 1.2644 | 1.2835 | 4.7353 | 4.7379 | 4.7574 |
| (0, 0.333, −0.333) | 1.0968 | 1.3002 | 1.3141 | 4.7359 | 4.7380 | 4.7506 |
| (0.167, 0.5, 0.167) | 1.0977 | 1.2566 | 1.2815 | 4.7368 | 4.7382 | 4.7609 |
| (0, 0.333, 0.167) | 1.1280 | 1.2434 | 1.2759 | 4.7370 | 4.7384 | 4.7548 |
| (0.167, 0.5, −0.167) | 1.1544 | 1.2130 | 1.2330 | 4.7371 | 4.7382 | 4.7600 |
| (0, 0.333, −0.167) | 1.1438 | 1.2386 | 1.2590 | 4.7373 | 4.7384 | 4.7535 |
| (0, 0.5, 0.167) | 1.1306 | 1.2434 | 1.2705 | 4.7376 | 4.7409 | 4.7547 |
| (0, 0.333, 0) | 1.1630 | 1.1885 | 1.2268 | 4.7377 | 4.7385 | 4.7558 |
| (0, 0.5, 0) | 1.1592 | 1.1943 | 1.2288 | 4.7378 | 4.7413 | 4.7564 |
| (0.167, 0.5, 0) | 1.1594 | 1.1978 | 1.2233 | 4.7378 | 4.7384 | 4.7619 |

BoltzTraP2 returned 1.3449 eV for the valence band's top and 4.7124 eV for the conduction band's bottom. Their difference is a gap of 3.368 eV, against 0.916 eV in the run that relaxed the cell, which had rVV10 and other settings, and no Hubbard term. The gap is left as it is, with no hybrid's correction.

A series can swing between its points, so 40 further k-points beside the edges were calculated and kept out of the fit:

| k | V1 calculated | V1 fitted | C1 calculated | C1 fitted |
| --- | --- | --- | --- | --- |
| (0.012, 0.162, −0.493) | 1.3302 | 1.3302 | 4.7270 | 4.7269 |
| (0.009, 0.193, 0.481) | 1.3332 | 1.3331 | 4.7282 | 4.7282 |
| (−0.032, 0.183, −0.453) | 1.3281 | 1.3281 | 4.7281 | 4.7280 |
| (−0.059, 0.235, 0.462) | 1.3303 | 1.3304 | 4.7300 | 4.7299 |
| (0.012, 0.329, 0.341) | 1.3284 | 1.3283 | 4.7351 | 4.7351 |
| (0.009, 0.359, 0.315) | 1.3228 | 1.3231 | 4.7367 | 4.7367 |
| (−0.032, 0.349, 0.381) | 1.3304 | 1.3304 | 4.7359 | 4.7358 |
| (−0.059, 0.401, 0.295) | 1.3053 | 1.3059 | 4.7377 | 4.7377 |
| (0.012, 0.329, −0.493) | 1.3401 | 1.3401 | 4.7345 | 4.7345 |
| (0.009, 0.359, 0.481) | 1.3423 | 1.3423 | 4.7358 | 4.7358 |
| (−0.032, 0.349, −0.453) | 1.3381 | 1.3380 | 4.7357 | 4.7355 |
| (−0.059, 0.401, 0.462) | 1.3381 | 1.3383 | 4.7369 | 4.7368 |
| (0.012, 0.495, −0.493) | 1.3446 | 1.3447 | 4.7371 | 4.7371 |
| (0.009, −0.474, 0.481) | 1.3444 | 1.3444 | 4.7371 | 4.7371 |
| (−0.032, −0.484, −0.453) | 1.3436 | 1.3435 | 4.7372 | 4.7372 |
| (−0.059, −0.432, 0.462) | 1.3381 | 1.3383 | 4.7371 | 4.7373 |
| (0.178, 0.329, 0.341) | 1.3266 | 1.3265 | 4.7302 | 4.7302 |
| (0.175, 0.359, 0.315) | 1.3242 | 1.3246 | 4.7318 | 4.7318 |
| (0.135, 0.349, 0.381) | 1.3342 | 1.3337 | 4.7321 | 4.7323 |
| (0.108, 0.401, 0.295) | 1.3241 | 1.3247 | 4.7356 | 4.7359 |
| (0.345, −0.005, 0.341) | 1.2840 | 1.2838 | 4.7152 | 4.7153 |
| (0.342, 0.026, 0.315) | 1.2872 | 1.2879 | 4.7157 | 4.7157 |
| (0.301, 0.016, 0.381) | 1.2910 | 1.2900 | 4.7159 | 4.7159 |
| (0.274, 0.068, 0.295) | 1.2998 | 1.3009 | 4.7182 | 4.7182 |
| (0.345, −0.005, −0.493) | 1.2565 | 1.2567 | 4.7142 | 4.7142 |
| (0.342, 0.026, 0.481) | 1.2642 | 1.2638 | 4.7143 | 4.7144 |
| (0.301, 0.016, −0.453) | 1.2595 | 1.2599 | 4.7154 | 4.7154 |
| (0.274, 0.068, 0.462) | 1.2882 | 1.2876 | 4.7166 | 4.7166 |
| (0.345, −0.005, −0.326) | 1.2370 | 1.2364 | 4.7154 | 4.7154 |
| (0.342, 0.026, −0.352) | 1.2364 | 1.2368 | 4.7151 | 4.7152 |
| (0.301, 0.016, −0.286) | 1.2358 | 1.2365 | 4.7169 | 4.7169 |
| (0.274, 0.068, −0.371) | 1.2479 | 1.2491 | 4.7171 | 4.7171 |
| (−0.488, −0.005, 0.341) | 1.2530 | 1.2526 | 4.7134 | 4.7134 |
| (−0.491, 0.026, 0.315) | 1.2580 | 1.2585 | 4.7139 | 4.7139 |
| (0.468, 0.016, 0.381) | 1.2550 | 1.2538 | 4.7132 | 4.7131 |
| (0.441, 0.068, 0.295) | 1.2725 | 1.2747 | 4.7150 | 4.7150 |
| (−0.488, −0.005, −0.493) | 1.2344 | 1.2343 | 4.7125 | 4.7124 |
| (−0.491, 0.026, 0.481) | 1.2341 | 1.2341 | 4.7126 | 4.7125 |
| (0.468, 0.016, −0.453) | 1.2346 | 1.2347 | 4.7126 | 4.7126 |
| (0.441, 0.068, 0.462) | 1.2451 | 1.2440 | 4.7135 | 4.7134 |

Over all the bands, weighted by how near each level is to its edge, the root mean square miss is 0.4 meV. The series doesn't overshoot the calculated edges.

### Valleys and band edges

A valley is a minimum of a band's distance from the gap. Minima with a barrier of under 15 meV between them count as one valley, which is placed at a point of symmetry if it holds one, and its depth is that of its lowest point. These lie within 0.3 eV of their edge. Copies are those that symmetry makes, less any that are joined in that way, and more copies or bands hold more carriers at the same energy. Each band here holds one electron to a cell, since the two spins are counted apart.

| Carriers | k | Depth (eV) | Copies | Bands |
| --- | --- | --- | --- | --- |
| holes | (0, 0.5, 0.5) | 0.000 | 1 | 1 |
| holes | (0, 0.5, 0.5) | 0.018 | 1 | 1 |
| holes | (0, 0.5, 0) | 0.183 | 1 | 1 |
| holes | (0, 0, 0) | 0.245 | 1 | 1 |
| holes | (0, 0.5, 0) | 0.256 | 1 | 1 |
| electrons | (0.5, 0, 0.5) | 0.000 | 1 | 1 |
| electrons | (0, 0.5, 0.5) | 0.025 | 1 | 1 |
| electrons | (0, 0, 0.5) | 0.037 | 1 | 1 |
| electrons | (0.5, 0, 0.5) | 0.058 | 1 | 1 |
| electrons | (0.5, 0.5, 0.5) | 0.109 | 1 | 1 |
| electrons | (0, 0, 0) | 0.198 | 1 | 1 |
| electrons | (0.5, 0, 0) | 0.292 | 1 | 1 |

The highest valence band is 0.14 eV wide among the calculated points, and the lowest conduction band 0.03 eV.

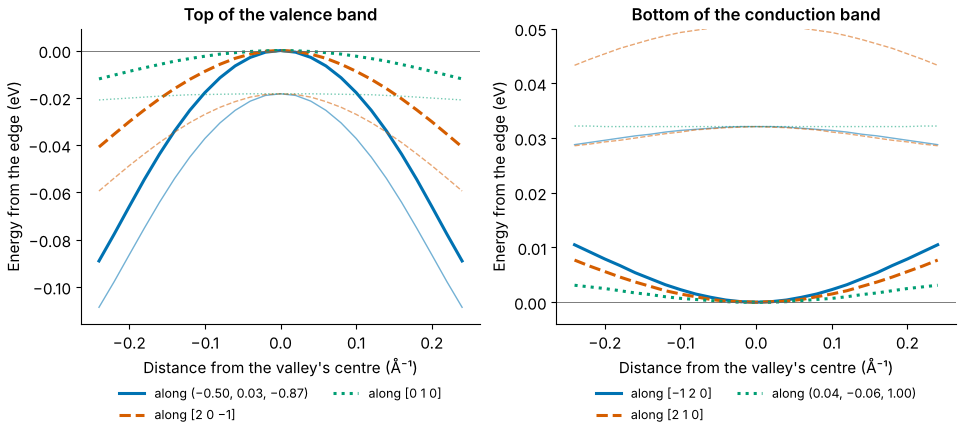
The interpolated bands of Np5Ge4F28 (F2) near each edge, in r²SCAN+U, along the three principal axes of that side's conductivity. Thick lines are the band at the edge, and thin ones any of the next three that come into view. The two panels have their own scales.

The band at the holes' edge, in eV from that edge, through k = (0, 0.5, 0.5):

| Distance (Å⁻¹) | Along (−0.50, 0.03, −0.87) | Along [2 0 −1] | Along [0 1 0] |
| --- | --- | --- | --- |
| −0.24 | −0.0890 | −0.0408 | −0.0120 |
| −0.22 | −0.0777 | −0.0354 | −0.0104 |
| −0.20 | −0.0660 | −0.0301 | −0.0088 |
| −0.18 | −0.0545 | −0.0251 | −0.0073 |
| −0.16 | −0.0438 | −0.0204 | −0.0059 |
| −0.14 | −0.0340 | −0.0161 | −0.0045 |
| −0.12 | −0.0253 | −0.0122 | −0.0034 |
| −0.10 | −0.0178 | −0.0088 | −0.0024 |
| −0.08 | −0.0115 | −0.0058 | −0.0015 |
| −0.06 | −0.0065 | −0.0033 | −0.0009 |
| −0.04 | −0.0029 | −0.0015 | −0.0004 |
| −0.02 | −0.0007 | −0.0003 | −0.0001 |
| 0.00 | 0.0000 | 0.0000 | 0.0000 |
| 0.02 | −0.0007 | −0.0003 | −0.0001 |
| 0.04 | −0.0029 | −0.0015 | −0.0004 |
| 0.06 | −0.0065 | −0.0033 | −0.0009 |
| 0.08 | −0.0115 | −0.0058 | −0.0015 |
| 0.10 | −0.0178 | −0.0088 | −0.0024 |
| 0.12 | −0.0253 | −0.0122 | −0.0034 |
| 0.14 | −0.0340 | −0.0161 | −0.0045 |
| 0.16 | −0.0438 | −0.0204 | −0.0059 |
| 0.18 | −0.0545 | −0.0251 | −0.0073 |
| 0.20 | −0.0660 | −0.0301 | −0.0088 |
| 0.22 | −0.0777 | −0.0354 | −0.0104 |
| 0.24 | −0.0890 | −0.0408 | −0.0120 |

Its rise is its mean move away from the gap at ±0.04 Å⁻¹, and a parabola has m/mₑ = 3.81 eV Å² × k² over that rise. These masses are the fitted series' at this one point, and the next section's average over all the warm carriers.

| Along | Rise (meV) | Mass (mₑ) |
| --- | --- | --- |
| (−0.50, 0.03, −0.87) | 2.90 | 2.1 |
| [2 0 −1] | 1.50 | 4.1 |
| [0 1 0] | 0.40 | 15 |

The band at the electrons' edge, in eV from that edge, through k = (0.5, 0, 0.5):

| Distance (Å⁻¹) | Along [−1 2 0] | Along [2 1 0] | Along (0.04, −0.06, 1.00) |
| --- | --- | --- | --- |
| −0.24 | 0.0105 | 0.0077 | 0.0031 |
| −0.22 | 0.0092 | 0.0066 | 0.0028 |
| −0.20 | 0.0079 | 0.0056 | 0.0025 |
| −0.18 | 0.0067 | 0.0046 | 0.0021 |
| −0.16 | 0.0054 | 0.0037 | 0.0017 |
| −0.14 | 0.0043 | 0.0029 | 0.0014 |
| −0.12 | 0.0032 | 0.0021 | 0.0010 |
| −0.10 | 0.0023 | 0.0015 | 0.0007 |
| −0.08 | 0.0015 | 0.0010 | 0.0005 |
| −0.06 | 0.0009 | 0.0005 | 0.0003 |
| −0.04 | 0.0004 | 0.0002 | 0.0001 |
| −0.02 | 0.0001 | 0.0001 | 0.0000 |
| 0.00 | 0.0000 | 0.0000 | 0.0000 |
| 0.02 | 0.0001 | 0.0001 | 0.0000 |
| 0.04 | 0.0004 | 0.0002 | 0.0001 |
| 0.06 | 0.0009 | 0.0005 | 0.0003 |
| 0.08 | 0.0015 | 0.0010 | 0.0005 |
| 0.10 | 0.0023 | 0.0015 | 0.0007 |
| 0.12 | 0.0032 | 0.0021 | 0.0010 |
| 0.14 | 0.0043 | 0.0029 | 0.0014 |
| 0.16 | 0.0054 | 0.0037 | 0.0017 |
| 0.18 | 0.0067 | 0.0046 | 0.0021 |
| 0.20 | 0.0079 | 0.0056 | 0.0025 |
| 0.22 | 0.0092 | 0.0066 | 0.0028 |
| 0.24 | 0.0105 | 0.0077 | 0.0031 |

Its rises and masses are found in the same way.

| Along | Rise (meV) | Mass (mₑ) |
| --- | --- | --- |
| [−1 2 0] | 0.40 | 15 |
| [2 1 0] | 0.20 | flat |
| (0.04, −0.06, 1.00) | 0.10 | flat |

### Effective masses

The mass that counts for conduction averages over every valley and band that the carriers occupy. With one time τ between collisions, σ = ne²τ/m, so the calculated σ/τ and n give the tensor 1/m without any knowledge of τ.

For holes at 300 K, BoltzTraP2 returned these densities and conductivities, with σ/τ in 10¹⁶ S/(m s):

| Fermi level into the band (eV) | Holes per cm³ | xx | xy | xz | yy | yz | zz |
| --- | --- | --- | --- | --- | --- | --- | --- |
| −0.260 | 1.26×10¹⁶ | 0.0071 | −0.0001 | 0.0037 | 0.0004 | −0.0004 | 0.0114 |
| −0.240 | 2.73×10¹⁶ | 0.0154 | −0.0002 | 0.0080 | 0.0009 | −0.0009 | 0.0246 |
| −0.220 | 5.91×10¹⁶ | 0.0334 | −0.0004 | 0.0174 | 0.0019 | −0.0020 | 0.0534 |
| −0.200 | 1.28×10¹⁷ | 0.0724 | −0.0009 | 0.0376 | 0.0040 | −0.0044 | 0.1158 |
| −0.180 | 2.78×10¹⁷ | 0.1568 | −0.0020 | 0.0815 | 0.0088 | −0.0095 | 0.2510 |
| −0.160 | 6.02×10¹⁷ | 0.3398 | −0.0043 | 0.1767 | 0.0190 | −0.0205 | 0.5438 |
| −0.140 | 1.30×10¹⁸ | 0.7359 | −0.0093 | 0.3826 | 0.0411 | −0.0444 | 1.1779 |
| −0.120 | 2.82×10¹⁸ | 1.5918 | −0.0201 | 0.8278 | 0.0887 | −0.0960 | 2.5488 |
| −0.100 | 6.09×10¹⁸ | 3.4351 | −0.0435 | 1.7870 | 0.1910 | −0.2068 | 5.5041 |
| −0.080 | 1.31×10¹⁹ | 7.3753 | −0.0940 | 3.8392 | 0.4078 | −0.4423 | 11.8349 |
| −0.060 | 2.80×10¹⁹ | 15.6663 | −0.2021 | 8.1664 | 0.8561 | −0.9323 | 25.2186 |
| −0.040 | 5.88×10¹⁹ | 32.5648 | −0.4299 | 17.0228 | 1.7380 | −1.9085 | 52.7627 |

Between those rows, the 1.0×10¹⁷ holes per cm³ of a net doping of 10¹⁷ have this σ/τ, in the same unit:

```
    0.056485    -0.000712     0.029367
   -0.000712     0.003156    -0.003411
    0.029367    -0.003411     0.090391
```

Dividing by ne²/mₑ = 0.2818, also in that unit, gives 1/m in 1/mₑ:

```
    0.20045    -0.00253     0.10421
   -0.00253     0.01120    -0.01210
    0.10421    -0.01210     0.32077
```

Its principal masses are 2.6 along (0.50, −0.03, 0.87), 7.1 along [2 0 −1] and over 30 along [0 1 0]. The conductivity mass of grains side by side is their harmonic mean, 5.63 mₑ. The Fermi level lies 0.206 eV from the edge, inside the gap, where one parabolic band of free electrons would hold 8.55×10¹⁵ per cm³. The density-of-states mass is therefore (1.00×10¹⁷/8.55×10¹⁵)^(2/3) = 5.15 mₑ.

With four different tenths of the k-points left out of the fit, though never the two at the edges, the conductivity mass is 5.643, 5.643, 5.638 and 5.636. Its largest change, 0.0083 mₑ, is taken as the error from the sampling.

For electrons at 300 K, BoltzTraP2 returned these densities and conductivities, with σ/τ in 10¹⁶ S/(m s):

| Fermi level into the band (eV) | Electrons per cm³ | xx | xy | xz | yy | yz | zz |
| --- | --- | --- | --- | --- | --- | --- | --- |
| −0.310 | 1.28×10¹⁶ | 0.0001 | 0.0000 | 0.0000 | 0.0002 | 0.0000 | 0.0000 |
| −0.290 | 2.77×10¹⁶ | 0.0003 | 0.0000 | 0.0000 | 0.0004 | 0.0000 | 0.0001 |
| −0.270 | 6.00×10¹⁶ | 0.0007 | −0.0001 | 0.0000 | 0.0008 | 0.0000 | 0.0001 |
| −0.250 | 1.30×10¹⁷ | 0.0015 | −0.0001 | −0.0001 | 0.0018 | 0.0001 | 0.0003 |
| −0.230 | 2.82×10¹⁷ | 0.0033 | −0.0003 | −0.0001 | 0.0038 | 0.0002 | 0.0006 |
| −0.210 | 6.11×10¹⁷ | 0.0071 | −0.0006 | −0.0003 | 0.0082 | 0.0004 | 0.0012 |
| −0.190 | 1.32×10¹⁸ | 0.0154 | −0.0014 | −0.0006 | 0.0179 | 0.0009 | 0.0027 |
| −0.170 | 2.87×10¹⁸ | 0.0334 | −0.0030 | −0.0013 | 0.0387 | 0.0019 | 0.0058 |
| −0.150 | 6.22×10¹⁸ | 0.0722 | −0.0064 | −0.0027 | 0.0837 | 0.0042 | 0.0126 |
| −0.130 | 1.35×10¹⁹ | 0.1561 | −0.0139 | −0.0059 | 0.1808 | 0.0091 | 0.0272 |
| −0.110 | 2.91×10¹⁹ | 0.3362 | −0.0300 | −0.0126 | 0.3884 | 0.0195 | 0.0586 |
| −0.090 | 6.26×10¹⁹ | 0.7186 | −0.0641 | −0.0270 | 0.8259 | 0.0415 | 0.1253 |

Between those rows, the 1.0×10¹⁷ electrons per cm³ of a net doping of 10¹⁷ have this σ/τ, in the same unit:

```
    0.001163    -0.000104    -0.000044
   -0.000104     0.001350     0.000068
   -0.000044     0.000068     0.000203
```

Dividing by ne²/mₑ = 0.2818, also in that unit, gives 1/m in 1/mₑ:

```
    0.00413    -0.00037    -0.00015
   -0.00037     0.00479     0.00024
   -0.00015     0.00024     0.00072
```

Its principal masses are over 30 along [−1 2 0], over 30 along [2 1 0] and over 30 along (0.04, −0.06, 1.00). The conductivity mass of grains side by side is their harmonic mean, 311 mₑ, which says only that the band is flat and its carriers are localised. The Fermi level lies 0.257 eV from the edge, inside the gap, where one parabolic band of free electrons would hold 1.22×10¹⁵ per cm³. The density-of-states mass is therefore (1.00×10¹⁷/1.22×10¹⁵)^(2/3) = 18.9 mₑ.

With four different tenths of the k-points left out of the fit, though never the two at the edges, the conductivity mass is 312.7, 312.0, 311.3 and 311.4. Its largest change, 1.4 mₑ, is taken as the error from the sampling. BoltzTraP2's four fits and sums, for both carriers, took 24 s on 4 CPUs (AMD EPYC).

Hotter carriers reach further from the edge, where a band is no longer a parabola and other valleys begin:

| Carriers | T (K) | Lightest | Middle | Heaviest | Conductivity mass | Density-of-states mass |
| --- | --- | --- | --- | --- | --- | --- |
| holes | 300 | 2.62 | 7.12 | over 30 | 5.63 | 5.15 |
| holes | 600 | 4.00 | 11.5 | over 30 | 8.77 | 5.20 |
| holes | 900 | 5.34 | 16.0 | over 30 | 11.8 | 4.97 |
| electrons | 300 | over 30 | over 30 | over 30 | over 30 | 18.9 |
| electrons | 600 | over 30 | over 30 | over 30 | over 30 | 14.1 |
| electrons | 900 | over 30 | over 30 | over 30 | over 30 | 11.3 |

### The undoped crystal

A band holds carriers as N = 2(m kT/2πħ²)^(3/2) levels at its edge would, with m the density-of-states mass above. Heat then excites nᵢ = √(N_c N_v) exp(−E_g/2kT) of each kind. The gap is 3.368 eV, as these bands have it, and is kept at its value for atoms at rest.

| T (K) | N_c (per cm³) | N_v (per cm³) | E_g/2kT | nᵢ (per cm³) | Fermi level above the valence top (eV) |
| --- | --- | --- | --- | --- | --- |
| 300 | 2.06×10²¹ | 2.93×10²⁰ | 65.13 | 4.02×10⁻⁸ | 1.659 |
| 600 | 3.76×10²¹ | 8.42×10²⁰ | 32.57 | 1.28×10⁷ | 1.645 |
| 900 | 4.97×10²¹ | 1.44×10²¹ | 21.71 | 9.98×10¹¹ | 1.636 |

### Limits

A mass's error bar is its largest change when a tenth of the k-points is left out of the fit. That covers the sampling alone, and not the functional or the model. Spin–orbit coupling is left out of F2-1, though heavy elements make up much of a band edge in the run that relaxed the cell, so that side's mass is uncertain. Spin–orbit coupling is left out, though it's strong in the open f shell of Np. So the moments are of spin alone, and wherever f states carry the current these values may be off by far more than their error bars. Any open shell's filling is the one in which the run settled, and wasn't compared with others. No Boltzmann mobility is given. Moments that heat has disordered would scatter the carriers and change their bands, which this calculation leaves out. Whether the crystal can be doped is a question for its defects.

Further known sources of error: the electrons' incomplete convergence.

## Thermoelectric transport in Np5Ge4F28 (F2)

The bands are VASP's, in r²SCAN, with a Hubbard U where the polymorph has one.

The values are those of state F2-1, which stands for the polymorph. The bands, and any rates of scattering, are those of the calculation of the carriers.

### From the bands alone

The Seebeck coefficient S is the mean entropy that a carrier takes with it, over its charge. It depends on how the time between collisions changes with energy, and not on its size, so with few carriers, all of one kind, the bands nearly settle it. Rigid bands are filled to each doping. Two simple models show how much it hangs on the scattering: one time for all carriers, and a rate in proportion to the density of states, as sound waves give. σ/τ is the conductivity for each second of that one time. A mean S is tr(σS)/tr σ, in which each direction counts by its conductivity, so off-diagonal terms can put it outside the three entries shown. The second model's rate can turn the sign of S, which is that model's doing and no prediction. Where heat excites about as many carriers as the doping gives, electrons and holes cancel in S, which then hangs on the gap and on the ratio of their times.

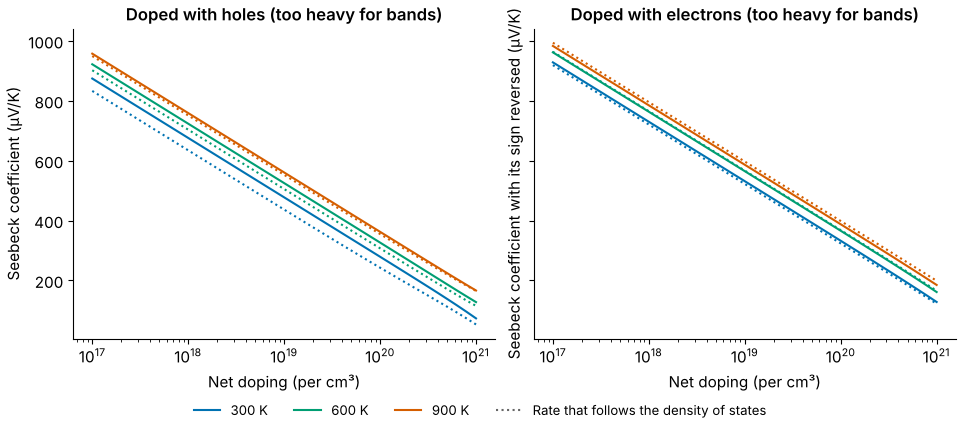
The Seebeck coefficient of Np5Ge4F28 (F2) from its bands alone, for grains side by side. Solid lines give every carrier the same time between collisions, and dotted ones a rate of scattering in proportion to the density of states. Where the carriers are too heavy for bands, the values are only formal.

With holes, which are too heavy for band transport, so that these are formal values, BoltzTraP2's sums give the following, with S in μV/K:

| T (K) | Net doping per cm³ | Fermi level into the band (eV) | S xx | S yy | S zz | Mean S | Mean S in the second model | σ/τ (S/(m s)) |
| --- | --- | --- | --- | --- | --- | --- | --- | --- |
| 300 | 10¹⁷ | −0.206 | +861 | +818 | +890 | +875 | +833 | 5.00×10¹⁴ |
| 300 | 3×10¹⁷ | −0.178 | +766 | +724 | +796 | +780 | +738 | 1.50×10¹⁵ |
| 300 | 10¹⁸ | −0.147 | +662 | +620 | +692 | +676 | +635 | 5.00×10¹⁵ |
| 300 | 3×10¹⁸ | −0.118 | +567 | +525 | +597 | +581 | +540 | 1.50×10¹⁶ |
| 300 | 10¹⁹ | −0.087 | +464 | +422 | +494 | +478 | +437 | 4.99×10¹⁶ |
| 300 | 3×10¹⁹ | −0.058 | +369 | +328 | +399 | +383 | +343 | 1.49×10¹⁷ |
| 300 | 10²⁰ | −0.025 | +265 | +226 | +295 | +279 | +243 | 4.89×10¹⁷ |
| 300 | 3×10²⁰ | +0.008 | +169 | +137 | +199 | +184 | +154 | 1.40×10¹⁸ |
| 300 | 10²¹ | +0.058 | +57 | +53 | +88 | +73 | +53 | 3.75×10¹⁸ |
| 600 | 10¹⁷ | −0.467 | +905 | +914 | +936 | +922 | +902 | 3.21×10¹⁴ |
| 600 | 3×10¹⁷ | −0.411 | +811 | +819 | +842 | +827 | +807 | 9.64×10¹⁴ |
| 600 | 10¹⁸ | −0.348 | +707 | +715 | +738 | +724 | +704 | 3.21×10¹⁵ |
| 600 | 3×10¹⁸ | −0.291 | +612 | +621 | +643 | +629 | +609 | 9.63×10¹⁵ |
| 600 | 10¹⁹ | −0.229 | +508 | +517 | +540 | +525 | +505 | 3.21×10¹⁶ |
| 600 | 3×10¹⁹ | −0.172 | +413 | +423 | +445 | +431 | +411 | 9.57×10¹⁶ |
| 600 | 10²⁰ | −0.108 | +309 | +321 | +341 | +327 | +307 | 3.14×10¹⁷ |
| 600 | 3×10²⁰ | −0.047 | +213 | +231 | +246 | +231 | +214 | 8.98×10¹⁷ |
| 600 | 10²¹ | +0.031 | +107 | +148 | +142 | +128 | +115 | 2.51×10¹⁸ |
| 900 | 10¹⁷ | −0.743 | +936 | +984 | +973 | +958 | +950 | 2.38×10¹⁴ |
| 900 | 3×10¹⁷ | −0.658 | +841 | +890 | +878 | +863 | +855 | 7.15×10¹⁴ |
| 900 | 10¹⁸ | −0.564 | +738 | +786 | +775 | +759 | +751 | 2.38×10¹⁵ |
| 900 | 3×10¹⁸ | −0.479 | +643 | +691 | +680 | +665 | +657 | 7.15×10¹⁵ |
| 900 | 10¹⁹ | −0.385 | +539 | +588 | +576 | +561 | +553 | 2.38×10¹⁶ |
| 900 | 3×10¹⁹ | −0.300 | +445 | +494 | +482 | +466 | +458 | 7.11×10¹⁶ |
| 900 | 10²⁰ | −0.205 | +341 | +391 | +378 | +362 | +355 | 2.34×10¹⁷ |
| 900 | 3×10²⁰ | −0.116 | +245 | +301 | +284 | +268 | +262 | 6.79×10¹⁷ |
| 900 | 10²¹ | −0.007 | +141 | +211 | +182 | +166 | +165 | 2.00×10¹⁸ |

With four different tenths of the k-points left out of the fit, the mean S at 300 K and 10¹⁹ holes per cm³ is +477.1, +476.7, +477.0 and +476.1.

With electrons, which are too heavy for band transport, so that these are formal values, BoltzTraP2's sums give the following, with S in μV/K:

| T (K) | Net doping per cm³ | Fermi level into the band (eV) | S xx | S yy | S zz | Mean S | Mean S in the second model | σ/τ (S/(m s)) |
| --- | --- | --- | --- | --- | --- | --- | --- | --- |
| 300 | 10¹⁷ | −0.257 | −946 | −910 | −955 | −929 | −919 | 9.05×10¹² |
| 300 | 3×10¹⁷ | −0.228 | −851 | −815 | −860 | −834 | −825 | 2.72×10¹³ |
| 300 | 10¹⁸ | −0.197 | −747 | −711 | −756 | −730 | −721 | 9.05×10¹³ |
| 300 | 3×10¹⁸ | −0.169 | −653 | −617 | −662 | −635 | −626 | 2.71×10¹⁴ |
| 300 | 10¹⁹ | −0.138 | −549 | −513 | −558 | −532 | −522 | 9.03×10¹⁴ |
| 300 | 3×10¹⁹ | −0.109 | −454 | −418 | −463 | −437 | −428 | 2.69×10¹⁵ |
| 300 | 10²⁰ | −0.078 | −350 | −313 | −359 | −333 | −324 | 8.80×10¹⁵ |
| 300 | 3×10²⁰ | −0.048 | −254 | −216 | −265 | −237 | −228 | 2.50×10¹⁶ |
| 300 | 10²¹ | −0.013 | −145 | −105 | −160 | −128 | −122 | 6.84×10¹⁶ |
| 600 | 10¹⁷ | −0.545 | −967 | −953 | −977 | −962 | −964 | 4.10×10¹² |
| 600 | 3×10¹⁷ | −0.488 | −873 | −859 | −882 | −867 | −869 | 1.23×10¹³ |
| 600 | 10¹⁸ | −0.426 | −769 | −755 | −778 | −764 | −765 | 4.10×10¹³ |
| 600 | 3×10¹⁸ | −0.369 | −674 | −660 | −684 | −669 | −671 | 1.23×10¹⁴ |
| 600 | 10¹⁹ | −0.307 | −570 | −557 | −580 | −565 | −567 | 4.09×10¹⁴ |
| 600 | 3×10¹⁹ | −0.250 | −476 | −462 | −485 | −470 | −472 | 1.22×10¹⁵ |
| 600 | 10²⁰ | −0.187 | −371 | −358 | −381 | −366 | −368 | 4.03×10¹⁵ |
| 600 | 3×10²⁰ | −0.128 | −275 | −262 | −285 | −270 | −273 | 1.17×10¹⁶ |
| 600 | 10²¹ | −0.061 | −165 | −154 | −175 | −161 | −166 | 3.42×10¹⁶ |
| 900 | 10¹⁷ | −0.839 | −985 | −981 | −989 | −983 | −994 | 2.64×10¹² |
| 900 | 3×10¹⁷ | −0.753 | −890 | −886 | −894 | −889 | −899 | 7.93×10¹² |
| 900 | 10¹⁸ | −0.660 | −786 | −783 | −791 | −785 | −796 | 2.64×10¹³ |
| 900 | 3×10¹⁸ | −0.575 | −692 | −688 | −696 | −690 | −701 | 7.93×10¹³ |
| 900 | 10¹⁹ | −0.481 | −588 | −584 | −592 | −587 | −597 | 2.64×10¹⁴ |
| 900 | 3×10¹⁹ | −0.396 | −493 | −489 | −497 | −492 | −503 | 7.90×10¹⁴ |
| 900 | 10²⁰ | −0.302 | −389 | −385 | −393 | −388 | −399 | 2.61×10¹⁵ |
| 900 | 3×10²⁰ | −0.215 | −293 | −290 | −297 | −292 | −304 | 7.61×10¹⁵ |
| 900 | 10²¹ | −0.114 | −185 | −184 | −189 | −185 | −199 | 2.30×10¹⁶ |

With four different tenths of the k-points left out of the fit, the mean S at 300 K and 10¹⁹ electrons per cm³ is −531.5, −531.7, −531.7 and −531.6.

### Limits

The error bar on a Seebeck coefficient from the bands alone is its largest change when a tenth of the k-points is left out of the fit. That covers the sampling alone, and not the functional or the model. Spin–orbit coupling is left out of F2-1, though heavy elements make up much of a band edge in the run that relaxed the cell, so that side's mass is uncertain. U − J is 5.3 eV on Np f, as fixed by matching HSE06's gap in this compound. The moments were started opposed, as in the lowest of the calculated orders, and the cell ended with 9.0 μB. That state is kept at every temperature. That parts the two spins' edges by 18 meV for holes and 25 meV for electrons. Once heat disorders the moments both spins would count alike, which can double a band's effective density of states and add up to (k/e) ln 2 to the size of its Seebeck coefficient. Spin–orbit coupling is left out, though it's strong in the open f shell of Np. So the moments are of spin alone, and wherever f states carry the current these values may be off by far more than their error bars. Any open shell's filling is the one in which the run settled, and wasn't compared with others. No power factor is given. Moments that heat has disordered would scatter the carriers and change their bands, which this calculation leaves out. The holes are so heavy that they may hop, and the Seebeck coefficient of a band then doesn't apply. The electrons are so heavy that they may hop, and the Seebeck coefficient of a band then doesn't apply. The bands are taken as rigid, and as they are at 0 K. Whether the crystal can be doped so far, or survives these temperatures, isn't decided here.
